# Simulated properties of K2Tl2Ag2Sn9Au3Cl27, polymorph S2

The nominal charges in K2Tl2Ag2Sn9Au3Cl27 are K +1, Tl +1, Ag +1, Sn +2, Au +1 and Cl -1. A structure search gave the polymorphs and their orderings their names. “The learned potential” is the interatomic potential of that search. Our DFT code, like VASP, is a plane-wave DFT code. These logs supplement a report on the compound, whose other calculations supply the inputs that aren't derived here.

S2, an ordered state, as relaxed in r²SCAN+rVV10 with no U, in fractional coordinates:
P1; a 10.152, b 10.567, c 12.941, α 106.7, β 91.1, γ 100.3
K 0.524 0.793 0.989
K 0.417 0.046 0.714
Tl 0.165 0.680 0.375
Tl 0.720 0.908 0.372
Ag 0.062 0.104 0.317
Ag 0.387 0.191 0.107
Sn 0.798 0.120 0.029
Sn 0.907 0.388 0.494
Sn 0.004 0.894 0.719
Sn 0.596 0.686 0.599
Sn 0.768 0.409 0.862
Sn 0.772 0.510 0.196
Sn 0.157 0.411 0.019
Sn 0.092 0.850 0.049
Sn 0.448 0.269 0.495
Au 0.894 0.377 0.031
Au 0.669 0.444 0.549
Au 0.842 0.664 0.663
Cl 0.559 0.080 0.945
Cl 0.812 0.888 0.919
Cl 0.716 0.033 0.178
Cl 0.593 0.351 0.242
Cl 0.960 0.345 0.305
Cl 0.959 0.174 0.506
Cl 0.123 0.533 0.557
Cl 0.140 0.929 0.572
Cl 0.195 0.910 0.845
Cl 0.473 0.660 0.430
Cl 0.680 0.922 0.622
Cl 0.425 0.727 0.721
Cl 0.306 0.278 0.639
Cl 0.685 0.241 0.691
Cl 0.600 0.536 0.844
Cl 0.630 0.659 0.160
Cl 0.948 0.535 0.786
Cl 0.834 0.645 0.387
Cl 0.979 0.122 0.787
Cl 0.313 0.269 0.938
Cl 0.291 0.483 0.188
Cl 0.253 0.596 0.950
Cl 0.331 0.949 0.134
Cl 0.012 0.847 0.245
Cl 0.076 0.103 0.101
Cl 0.444 0.029 0.444
Cl 0.291 0.270 0.352
K has 8 or 9 Cl at 3.07–3.48 Å; Tl has 7 or 8 Cl at 3.15–3.63 Å; Ag has 5 Cl at 2.56–3.12 Å; Sn has 3 or 4 Cl at 2.37–3.05 Å (uncounted ones from 3.01); Au has 1 to 9 Cl at 2.69–4.36 Å (uncounted ones from 3.52); Sn–Au contacts of 2.58 Å.
By those neighbours, the K polyhedra share edges with one another and form isolated groups; the Tl polyhedra share corners and edges with one another and form chains; the Ag polyhedra share corners with one another and form isolated groups; the Sn polyhedra share corners with one another and form isolated groups; the Au polyhedra share corners with one another and form isolated groups. All the bonds between cations and anions together form a three-dimensional network.

S1, an ordered state of polymorph S2, as relaxed in r²SCAN+rVV10 with no U, in fractional coordinates:
P1; a 10.186, b 10.549, c 12.934, α 106.7, β 91.3, γ 100.1
K 0.163 0.677 0.384
K 0.525 0.789 0.987
Tl 0.418 0.055 0.717
Tl 0.720 0.907 0.373
Ag 0.071 0.097 0.322
Ag 0.392 0.181 0.109
Sn 0.803 0.118 0.032
Sn 0.906 0.385 0.493
Sn 0.005 0.893 0.720
Sn 0.597 0.687 0.600
Sn 0.766 0.405 0.863
Sn 0.776 0.510 0.196
Sn 0.159 0.421 0.021
Sn 0.093 0.843 0.051
Sn 0.448 0.272 0.490
Au 0.898 0.375 0.032
Au 0.669 0.445 0.548
Au 0.841 0.664 0.665
Cl 0.563 0.079 0.947
Cl 0.814 0.886 0.922
Cl 0.716 0.035 0.181
Cl 0.591 0.357 0.241
Cl 0.965 0.348 0.306
Cl 0.959 0.170 0.503
Cl 0.118 0.530 0.564
Cl 0.137 0.927 0.572
Cl 0.194 0.906 0.847
Cl 0.473 0.665 0.432
Cl 0.681 0.924 0.625
Cl 0.427 0.726 0.722
Cl 0.304 0.282 0.632
Cl 0.696 0.244 0.687
Cl 0.590 0.523 0.845
Cl 0.641 0.664 0.158
Cl 0.941 0.546 0.796
Cl 0.836 0.645 0.388
Cl 0.984 0.123 0.790
Cl 0.314 0.270 0.952
Cl 0.291 0.522 0.190
Cl 0.252 0.586 0.933
Cl 0.332 0.940 0.133
Cl 0.025 0.839 0.249
Cl 0.073 0.095 0.107
Cl 0.445 0.032 0.440
Cl 0.293 0.271 0.345
K has 7 or 8 Cl at 3.04–3.54 Å; Tl has 8 or 9 Cl at 3.16–3.62 Å; Ag has 4 Cl at 2.56–2.85 Å; Sn has 3 or 4 Cl at 2.38–3.05 Å (uncounted ones from 2.97); Au has 1 to 9 Cl at 2.65–4.35 Å (uncounted ones from 3.50); Sn–Au contacts of 2.58–2.59 Å.
By those neighbours, no two K share an anion; the Tl polyhedra share edges with one another and form isolated groups; no two Ag share an anion; the Sn polyhedra share corners with one another and form isolated groups; the Au polyhedra share corners with one another and form isolated groups. All the bonds between cations and anions together form a three-dimensional network.

A calculation below may use another cell or other axes, or relax the structure again.

## Charges and bonding of K2Tl2Ag2Sn9Au3Cl27 in polymorph S2

It is one ordered structure, in space group P1.

Bader's analysis divides space at the surfaces across which the electron density has no gradient, so that each nucleus has a basin. The basins were found in the density of all electrons, rebuilt from the projector-augmented waves, with the weights of Yu and Trinkle in critic2. The smooth valence density was then added up in them, since a grid can't resolve the cusps at the nuclei.

The cell has 45 atoms, and these vectors in Å, which fix the axes x, y and z and all fractional coordinates: a₁ = (10.1524, -0.0242, 0.0187); a₂ = (-1.8582, 10.4025, -0.0144); a₃ = (-0.2846, -3.8170, 12.3615). The density is that of r²SCAN+rVV10 in VASP at 600 eV, on a 2×2×2 mesh of k-points, and is tabulated on a grid of 150×160×192 points.

```
       N       E                     dE             d eps       ncg     rms          rms(c)
DAV:   1    -0.732102439356E+03   -0.73210E+03   -0.89431E+00  6856   0.257E+01    0.938E+00
DAV:   2    -0.732261729090E+03   -0.15929E+00   -0.31032E+00  8696   0.139E+01    0.478E+00
DAV:   3    -0.732251801080E+03    0.99280E-02   -0.38088E-01  7096   0.728E+00    0.160E+00
DAV:   4    -0.732286057607E+03   -0.34257E-01   -0.35447E-01  8664   0.276E+00    0.130E+00
DAV:   5    -0.732288227331E+03   -0.21697E-02   -0.31032E-02  8704   0.118E+00    0.954E-01
DAV:   6    -0.732285827421E+03    0.23999E-02   -0.63838E-03  7952   0.979E-01    0.473E-01
DAV:   7    -0.732285854417E+03   -0.26996E-04   -0.13090E-02  8568   0.558E-01    0.147E-01
DAV:   8    -0.732285684798E+03    0.16962E-03   -0.25261E-03  7224   0.498E-01    0.118E-01
DAV:   9    -0.732285501416E+03    0.18338E-03   -0.78017E-04  6816   0.159E-01    0.695E-02
DAV:  10    -0.732285505812E+03   -0.43964E-05   -0.87608E-05  4552   0.115E-01
   1 F= -.73228551E+03 E0= -.73228551E+03  d E =-.959987E-77
```

This is critic2's table, with the atoms in order of atomic number. Volumes are in bohr³, each of 0.14818 Å³. The last column has the valence electrons in each basin, and the columns cp, ncp and mult, which label the sites, aren't used. Nor are Pop and Lap, the sums of the whole density and its Laplacian, which the cusps spoil.

```
* Integrated atomic properties
# Integrable properties 1 to 4
# Id   cp   ncp   Name  Z   mult     Volume            Pop             Lap          electrons
  1    1    1      Cl   17  --   2.16502979E+02  1.74183685E+01 -1.66063469E+00  7.68671246E+00
  2    2    2      Cl   17  --   2.10505760E+02  1.74623058E+01 -1.73407134E-01  7.65080883E+00
  3    3    3      Cl   17  --   2.23222053E+02  1.74315244E+01  1.24919993E+00  7.64681505E+00
  4    4    4      Cl   17  --   2.07262766E+02  1.75757859E+01  4.44179469E-01  7.60293598E+00
  5    5    5      Cl   17  --   1.91192036E+02  1.75807414E+01  7.45615059E+00  7.62689897E+00
  6    6    6      Cl   17  --   2.15275371E+02  1.88393309E+01  2.06770276E+01  7.57530652E+00
  7    7    7      Cl   17  --   2.25295705E+02  1.73736480E+01 -6.69346373E-01  7.58453311E+00
  8    8    8      Cl   17  --   2.27799030E+02  1.78410213E+01 -3.62043928E-01  7.63328523E+00
  9    9    9      Cl   17  --   2.12079476E+02  1.73826837E+01  1.35380389E+00  7.63615532E+00
  10   10   10     Cl   17  --   2.21931614E+02  1.74176289E+01 -2.90867191E+00  7.60098430E+00
  11   11   11     Cl   17  --   2.06123990E+02  1.73258412E+01  1.38939439E+00  7.61751357E+00
  12   12   12     Cl   17  --   2.37427707E+02  1.72153120E+01  5.32727588E-02  7.59572715E+00
  13   13   13     Cl   17  --   2.50792990E+02  1.74849745E+01  6.93698377E-02  7.59061954E+00
  14   14   14     Cl   17  --   2.05101454E+02  1.74393114E+01  1.41555102E+00  7.61807551E+00
  15   15   15     Cl   17  --   2.28673061E+02  1.83874073E+01 -4.83244090E-01  7.61677763E+00
  16   16   16     Cl   17  --   2.46065106E+02  1.71415250E+01  7.68487529E-01  7.63718907E+00
  17   17   17     Cl   17  --   2.16935394E+02  1.74020681E+01 -1.14512667E+00  7.57835838E+00
  18   18   18     Cl   17  --   1.91978097E+02  1.76293974E+01  1.48547846E-02  7.63623314E+00
  19   19   19     Cl   17  --   2.26178694E+02  1.73619385E+01 -1.82064083E-01  7.59659915E+00
  20   20   20     Cl   17  --   2.20195745E+02  2.07884912E+01 -1.01123793E-01  7.58220495E+00
  21   21   21     Cl   17  --   2.18391349E+02  1.72905167E+01 -3.21456751E-01  7.60349060E+00
  22   22   22     Cl   17  --   2.43512606E+02  1.73663440E+01  6.39015098E-01  7.63661123E+00
  23   23   23     Cl   17  --   2.28387591E+02  1.74800893E+01  1.01698521E+00  7.63893466E+00
  24   24   24     Cl   17  --   2.20130562E+02  1.76404521E+01  5.54531995E-04  7.66853246E+00
  25   25   25     Cl   17  --   1.80448817E+02  1.71140380E+01  2.59610350E-01  7.65885874E+00
  26   26   26     Cl   17  --   2.47012053E+02  1.72322722E+01  7.10400950E+00  7.62562486E+00
  27   27   27     Cl   17  --   1.97089558E+02  1.71654308E+01  9.84681736E-01  7.56695139E+00
  28   28   28     K    19  --   1.39039258E+02  1.84242220E+01  1.65423080E+00  8.13308210E+00
  29   29   29     K    19  --   1.44077833E+02  1.77994375E+01  1.59381834E-01  8.12545779E+00
  30   30   30     Ag   47  --   1.45790092E+02  4.50366367E+01 -1.71981903E+00  1.83896900E+01
  31   31   31     Ag   47  --   1.42669160E+02  4.49245274E+01 -9.97700165E-01  1.83543993E+01
  32   32   32     Sn   50  --   1.34846357E+02  4.68587302E+01  7.76725855E-01  1.25664780E+01
  33   33   33     Sn   50  --   1.37156264E+02  6.43177957E+01 -2.95399852E+01  1.25308249E+01
  34   34   34     Sn   50  --   1.30485365E+02  4.74472097E+01 -2.75992806E-01  1.24670098E+01
  35   35   35     Sn   50  --   1.19839732E+02  4.68184887E+01 -4.08250978E+00  1.24082481E+01
  36   36   36     Sn   50  --   1.58273885E+02  4.67833732E+01 -1.78778693E-01  1.25711119E+01
  37   37   37     Sn   50  --   1.46643838E+02  4.69121958E+01 -1.54357589E+00  1.25722349E+01
  38   38   38     Sn   50  --   1.45829196E+02  4.66353701E+01  2.54574486E+00  1.25251706E+01
  39   39   39     Sn   50  --   1.81702081E+02  4.77389016E+01 -2.38885474E-02  1.26942221E+01
  40   40   40     Sn   50  --   1.39592811E+02  7.40255821E+01 -3.92822933E+00  1.24719996E+01
  41   41   41     Au   79  --   2.12966109E+02  8.61450133E+01 -6.78667666E+00  1.95508307E+01
  42   42   42     Au   79  --   1.89452754E+02  7.66957247E+01  4.58036813E+00  1.93413768E+01
  43   43   43     Au   79  --   1.73609098E+02  7.78828695E+01  1.85268688E+00  1.91523103E+01
  44   44   44     Tl   81  --   2.28477467E+02  8.53011055E+01  3.23594043E+00  1.42194165E+01
  45   45   45     Tl   81  --   2.17754699E+02  7.86689375E+01 -2.61695153E+00  1.42134001E+01
------------------------------------------------------------------------------------------------
  Sum                            8.80371756E+03  1.47420457E+03 -6.01865224E-11  4.58000001E+02
```

critic2 took 22.1 s, reading the grids included, with 16 threads (AMD EPYC).

The basins hold 458.000 of the cell's 458 valence electrons, and fill 1304.58 of its 1304.58 Å³. An atom's charge is the valence count that the calculation gives it, less the electrons N in its basin. Its radius is that of a sphere of the basin's volume.

| Site | Atoms | Fractional position | Valence | N | Charge (e) | Volume (Å³) | Radius (Å) |
| --- | --- | --- | --- | --- | --- | --- | --- |
| K1 | 1 | 0.524 0.793 0.989 | 9 | 8.133 | +0.867 | 20.60 | 1.70 |
| K2 | 1 | 0.417 0.046 0.714 | 9 | 8.126 | +0.874 | 21.35 | 1.72 |
| Tl1 | 1 | 0.165 0.680 0.375 | 15 | 14.219 | +0.781 | 33.86 | 2.01 |
| Tl2 | 1 | 0.720 0.908 0.372 | 15 | 14.213 | +0.787 | 32.27 | 1.97 |
| Ag1 | 1 | 0.062 0.104 0.317 | 19 | 18.390 | +0.610 | 21.60 | 1.73 |
| Ag2 | 1 | 0.387 0.191 0.107 | 19 | 18.354 | +0.646 | 21.14 | 1.72 |
| Sn1 | 1 | 0.798 0.120 0.029 | 14 | 12.566 | +1.434 | 19.98 | 1.68 |
| Sn2 | 1 | 0.907 0.388 0.494 | 14 | 12.531 | +1.469 | 20.32 | 1.69 |
| Sn3 | 1 | 0.004 0.894 0.719 | 14 | 12.467 | +1.533 | 19.34 | 1.67 |
| Sn4 | 1 | 0.596 0.686 0.599 | 14 | 12.408 | +1.592 | 17.76 | 1.62 |
| Sn5 | 1 | 0.768 0.409 0.862 | 14 | 12.571 | +1.429 | 23.45 | 1.78 |
| Sn6 | 1 | 0.772 0.510 0.196 | 14 | 12.572 | +1.428 | 21.73 | 1.73 |
| Sn7 | 1 | 0.157 0.411 0.019 | 14 | 12.525 | +1.475 | 21.61 | 1.73 |
| Sn8 | 1 | 0.092 0.850 0.049 | 14 | 12.694 | +1.306 | 26.93 | 1.86 |
| Sn9 | 1 | 0.448 0.269 0.495 | 14 | 12.472 | +1.528 | 20.69 | 1.70 |
| Au1 | 1 | 0.894 0.377 0.031 | 19 | 19.551 | -0.551 | 31.56 | 1.96 |
| Au2 | 1 | 0.668 0.444 0.549 | 19 | 19.341 | -0.341 | 28.07 | 1.89 |
| Au3 | 1 | 0.842 0.664 0.663 | 19 | 19.152 | -0.152 | 25.73 | 1.83 |
| Cl1 | 1 | 0.559 0.080 0.945 | 7 | 7.687 | -0.687 | 32.08 | 1.97 |
| Cl2 | 1 | 0.812 0.888 0.919 | 7 | 7.651 | -0.651 | 31.19 | 1.95 |
| Cl3 | 1 | 0.716 0.033 0.178 | 7 | 7.647 | -0.647 | 33.08 | 1.99 |
| Cl4 | 1 | 0.593 0.351 0.242 | 7 | 7.603 | -0.603 | 30.71 | 1.94 |
| Cl5 | 1 | 0.960 0.345 0.305 | 7 | 7.627 | -0.627 | 28.33 | 1.89 |
| Cl6 | 1 | 0.959 0.174 0.506 | 7 | 7.575 | -0.575 | 31.90 | 1.97 |
| Cl7 | 1 | 0.123 0.533 0.557 | 7 | 7.585 | -0.585 | 33.39 | 2.00 |
| Cl8 | 1 | 0.140 0.929 0.572 | 7 | 7.633 | -0.633 | 33.76 | 2.00 |
| Cl9 | 1 | 0.195 0.910 0.845 | 7 | 7.636 | -0.636 | 31.43 | 1.96 |
| Cl10 | 1 | 0.473 0.660 0.430 | 7 | 7.601 | -0.601 | 32.89 | 1.99 |
| Cl11 | 1 | 0.680 0.922 0.622 | 7 | 7.617 | -0.617 | 30.54 | 1.94 |
| Cl12 | 1 | 0.425 0.727 0.721 | 7 | 7.596 | -0.596 | 35.18 | 2.03 |
| Cl13 | 1 | 0.306 0.278 0.639 | 7 | 7.591 | -0.591 | 37.16 | 2.07 |
| Cl14 | 1 | 0.685 0.241 0.691 | 7 | 7.618 | -0.618 | 30.39 | 1.94 |
| Cl15 | 1 | 0.600 0.536 0.844 | 7 | 7.617 | -0.617 | 33.89 | 2.01 |
| Cl16 | 1 | 0.630 0.659 0.160 | 7 | 7.637 | -0.637 | 36.46 | 2.06 |
| Cl17 | 1 | 0.948 0.535 0.786 | 7 | 7.578 | -0.578 | 32.15 | 1.97 |
| Cl18 | 1 | 0.834 0.645 0.387 | 7 | 7.636 | -0.636 | 28.45 | 1.89 |
| Cl19 | 1 | 0.979 0.122 0.787 | 7 | 7.597 | -0.597 | 33.52 | 2.00 |
| Cl20 | 1 | 0.313 0.269 0.938 | 7 | 7.582 | -0.582 | 32.63 | 1.98 |
| Cl21 | 1 | 0.291 0.483 0.188 | 7 | 7.604 | -0.604 | 32.36 | 1.98 |
| Cl22 | 1 | 0.253 0.596 0.950 | 7 | 7.637 | -0.637 | 36.08 | 2.05 |
| Cl23 | 1 | 0.331 0.949 0.134 | 7 | 7.639 | -0.639 | 33.84 | 2.01 |
| Cl24 | 1 | 0.012 0.847 0.244 | 7 | 7.668 | -0.668 | 32.62 | 1.98 |
| Cl25 | 1 | 0.076 0.103 0.101 | 7 | 7.659 | -0.659 | 26.74 | 1.86 |
| Cl26 | 1 | 0.444 0.029 0.444 | 7 | 7.626 | -0.626 | 36.60 | 2.06 |
| Cl27 | 1 | 0.291 0.270 0.352 | 7 | 7.567 | -0.567 | 29.21 | 1.91 |

For an error bar the charges were found again in r²SCAN with lighter settings: 500 eV, a 1×1×1 mesh, a grid of 120×128×160 points and no rVV10.

```
* Integrated atomic properties
# Integrable properties 1 to 4
# Id   cp   ncp   Name  Z   mult     Volume            Pop             Lap          electrons
  1    1    1      Cl   17  --   2.16504114E+02  1.92339784E+01  1.50315572E+00  7.68562451E+00
  2    2    2      Cl   17  --   2.10456852E+02  1.70232846E+01  2.39659962E-01  7.64999898E+00
  3    3    3      Cl   17  --   2.23230001E+02  1.74705615E+01  7.66718565E-01  7.64750314E+00
  4    4    4      Cl   17  --   2.07013201E+02  1.80386623E+01 -3.29637582E-01  7.60236179E+00
  5    5    5      Cl   17  --   1.91210335E+02  1.87357931E+01 -4.79484001E+00  7.62632357E+00
  6    6    6      Cl   17  --   2.15235805E+02  1.81828872E+01 -3.75523054E+00  7.57604497E+00
  7    7    7      Cl   17  --   2.25144339E+02  1.78251022E+01  4.53782281E+00  7.58704639E+00
  8    8    8      Cl   17  --   2.27986886E+02  1.73043929E+01 -1.46086786E+00  7.63321665E+00
  9    9    9      Cl   17  --   2.12163729E+02  1.70341880E+01  5.02267807E-01  7.63719878E+00
  10   10   10     Cl   17  --   2.21760852E+02  1.70632342E+01  3.82656832E+00  7.59706244E+00
  11   11   11     Cl   17  --   2.06042621E+02  1.68782530E+01 -1.14084931E+00  7.61671940E+00
  12   12   12     Cl   17  --   2.37456118E+02  1.85188336E+01 -4.20491499E+00  7.59640365E+00
  13   13   13     Cl   17  --   2.50857086E+02  1.69674012E+01  3.57769600E-01  7.59009528E+00
  14   14   14     Cl   17  --   2.04892538E+02  1.72201304E+01  3.14364698E+00  7.61545643E+00
  15   15   15     Cl   17  --   2.28425208E+02  1.76843020E+01 -7.15597472E-01  7.61419964E+00
  16   16   16     Cl   17  --   2.46171748E+02  1.68530328E+01  3.89471100E-01  7.63721408E+00
  17   17   17     Cl   17  --   2.16987358E+02  1.70298187E+01  1.92021399E+00  7.57694404E+00
  18   18   18     Cl   17  --   1.91989081E+02  1.78051478E+01  1.98568079E+01  7.63273974E+00
  19   19   19     Cl   17  --   2.26253619E+02  1.69347335E+01 -3.72201344E-01  7.59326756E+00
  20   20   20     Cl   17  --   2.20255486E+02  1.69462675E+01  1.26172409E+00  7.58551757E+00
  21   21   21     Cl   17  --   2.18619227E+02  1.93336277E+01  5.44292672E-01  7.60409799E+00
  22   22   22     Cl   17  --   2.43149619E+02  1.77773672E+01  7.49417549E-02  7.63645833E+00
  23   23   23     Cl   17  --   2.28407134E+02  1.68228969E+01  2.09536117E+00  7.63988359E+00
  24   24   24     Cl   17  --   2.20058091E+02  1.70160678E+01  2.13755542E+00  7.66883880E+00
  25   25   25     Cl   17  --   1.80429507E+02  1.89624080E+01 -3.46132037E+00  7.65948507E+00
  26   26   26     Cl   17  --   2.47011710E+02  1.73084094E+01  9.98206874E-01  7.62322162E+00
  27   27   27     Cl   17  --   1.97111657E+02  1.70801262E+01 -7.67673740E-01  7.56737087E+00
  28   28   28     K    19  --   1.39095650E+02  1.75979863E+01 -3.05412813E+00  8.13099805E+00
  29   29   29     K    19  --   1.44277719E+02  1.85290720E+01  9.47041445E-01  8.12395050E+00
  30   30   30     Ag   47  --   1.45808466E+02  4.38741394E+01  3.65076642E+00  1.83895888E+01
  31   31   31     Ag   47  --   1.42665793E+02  4.39802641E+01 -9.80713796E-01  1.83531638E+01
  32   32   32     Sn   50  --   1.34722089E+02  4.64019227E+01 -6.48303532E-01  1.25680329E+01
  33   33   33     Sn   50  --   1.37350193E+02  4.75704736E+01 -1.10487803E+00  1.25364204E+01
  34   34   34     Sn   50  --   1.30313673E+02  4.59076187E+01 -1.55067187E+00  1.24657983E+01
  35   35   35     Sn   50  --   1.19854786E+02  4.60967917E+01  1.91532812E+00  1.24116493E+01
  36   36   36     Sn   50  --   1.58392856E+02  4.75777829E+01  1.36841389E+00  1.25723593E+01
  37   37   37     Sn   50  --   1.46555670E+02  4.61341740E+01  1.13220670E+00  1.25740895E+01
  38   38   38     Sn   50  --   1.45772985E+02  4.76748730E+01  1.79709738E+00  1.25306436E+01
  39   39   39     Sn   50  --   1.81907305E+02  5.12897657E+01 -1.90613035E+00  1.26959895E+01
  40   40   40     Sn   50  --   1.39697786E+02  4.63255552E+01  1.49577431E-01  1.24758445E+01
  41   41   41     Au   79  --   2.13305560E+02  8.29077320E+01 -4.42613788E-01  1.95502828E+01
  42   42   42     Au   79  --   1.89238964E+02  8.58063503E+01  1.02943744E+00  1.93376580E+01
  43   43   43     Au   79  --   1.73754225E+02  1.40560020E+02 -1.89309203E+01  1.91538901E+01
  44   44   44     Tl   81  --   2.28345431E+02  1.04895133E+02 -6.50491139E+00  1.42179917E+01
  45   45   45     Tl   81  --   2.17834490E+02  7.35110338E+01 -1.96492263E-02  1.42113464E+01
------------------------------------------------------------------------------------------------
  Sum                            8.80371756E+03  1.51169160E+03 -2.78632985E-11  4.57999992E+02
```

critic2 took 14.5 s, reading the grids included, with 16 threads (AMD EPYC).

Then they were found with those settings in the hybrid HSE06.

```
       N       E                     dE             d eps       ncg     rms          rms(c)
DAV:   1    -0.169982237073E+03   -0.16998E+03   -0.95183E+00   864   0.155E+01    0.695E+00
DAV:   2    -0.170177814222E+03   -0.19558E+00   -0.15259E+00  1024   0.655E+00    0.622E+00
DAV:   3    -0.170197384479E+03   -0.19570E-01   -0.10971E-01   880   0.218E+00    0.485E+00
DAV:   4    -0.170202526388E+03   -0.51419E-02   -0.23796E-02   784   0.111E+00    0.361E+00
DAV:   5    -0.170205162696E+03   -0.26363E-02   -0.57348E-03   496   0.678E-01    0.270E+00
DAV:   6    -0.170206616029E+03   -0.14533E-02   -0.23497E-03   352   0.552E-01    0.203E+00
DAV:   7    -0.170207532067E+03   -0.91604E-03   -0.24119E-03   384   0.565E-01    0.154E+00
DAV:   8    -0.170208159358E+03   -0.62729E-03   -0.18558E-03   352   0.521E-01    0.118E+00
DAV:   9    -0.170208592503E+03   -0.43315E-03   -0.16540E-03   352   0.557E-01    0.895E-01
DAV:  10    -0.170208923981E+03   -0.33148E-03   -0.16398E-03   352   0.489E-01    0.693E-01
DAV:  11    -0.170209175528E+03   -0.25155E-03   -0.14076E-03   352   0.518E-01    0.532E-01
DAV:  12    -0.170209379151E+03   -0.20362E-03   -0.13021E-03   304   0.442E-01    0.424E-01
DAV:  13    -0.170209536706E+03   -0.15755E-03   -0.10825E-03   304   0.454E-01    0.329E-01
DAV:  14    -0.170209665049E+03   -0.12834E-03   -0.95094E-04   304   0.388E-01
   1 F= -.17020967E+03 E0= -.17020967E+03  d E =-.625638E-41
```

```
* Integrated atomic properties
# Integrable properties 1 to 4
# Id   cp   ncp   Name  Z   mult     Volume            Pop             Lap          electrons
  1    1    1      Cl   17  --   2.16693087E+02  1.92396877E+01  1.52254350E+00  7.69089829E+00
  2    2    2      Cl   17  --   2.10919400E+02  1.70314980E+01  2.84755015E-01  7.65796840E+00
  3    3    3      Cl   17  --   2.23620929E+02  1.74772030E+01  7.05529140E-01  7.65411275E+00
  4    4    4      Cl   17  --   2.07307902E+02  1.80442187E+01 -4.00327135E-01  7.60755446E+00
  5    5    5      Cl   17  --   1.91457337E+02  1.87431022E+01 -4.64880921E+00  7.63316195E+00
  6    6    6      Cl   17  --   2.15482397E+02  1.81881734E+01 -3.45472282E+00  7.58119780E+00
  7    7    7      Cl   17  --   2.25515759E+02  1.78331369E+01  4.47583597E+00  7.59510713E+00
  8    8    8      Cl   17  --   2.28337019E+02  1.73118711E+01 -1.45920538E+00  7.64083197E+00
  9    9    9      Cl   17  --   2.12383667E+02  1.70412863E+01  3.86393478E-01  7.64390562E+00
  10   10   10     Cl   17  --   2.22005756E+02  1.70705210E+01  3.58635220E+00  7.60458630E+00
  11   11   11     Cl   17  --   2.06203487E+02  1.68846818E+01 -5.84462132E-01  7.62315389E+00
  12   12   12     Cl   17  --   2.37484485E+02  1.85219579E+01 -4.21264662E+00  7.59967660E+00
  13   13   13     Cl   17  --   2.51181695E+02  1.69720145E+01  3.94875928E-01  7.59446320E+00
  14   14   14     Cl   17  --   2.05070090E+02  1.72268353E+01  3.43348974E+00  7.62195759E+00
  15   15   15     Cl   17  --   2.28672291E+02  1.76897003E+01 -4.92526049E-01  7.61979079E+00
  16   16   16     Cl   17  --   2.46575471E+02  1.68595952E+01  4.44680560E-01  7.64418550E+00
  17   17   17     Cl   17  --   2.17325359E+02  1.70377751E+01  1.68255730E+00  7.58469035E+00
  18   18   18     Cl   17  --   1.92438097E+02  1.78161105E+01  2.19383046E+01  7.64372581E+00
  19   19   19     Cl   17  --   2.26476042E+02  1.69409008E+01 -3.76834145E-01  7.59903617E+00
  20   20   20     Cl   17  --   2.20523726E+02  1.69499762E+01  1.25065561E+00  7.58874804E+00
  21   21   21     Cl   17  --   2.18935056E+02  1.93419163E+01  1.09778001E+00  7.61236538E+00
  22   22   22     Cl   17  --   2.43305659E+02  1.77842757E+01 -4.52337146E-01  7.64327463E+00
  23   23   23     Cl   17  --   2.28795581E+02  1.68286791E+01  2.04528130E+00  7.64539030E+00
  24   24   24     Cl   17  --   2.20687817E+02  1.70261568E+01  1.98756956E+00  7.67903908E+00
  25   25   25     Cl   17  --   1.80795907E+02  1.89717182E+01 -3.47475107E+00  7.66803744E+00
  26   26   26     Cl   17  --   2.47438396E+02  1.73160424E+01  1.01363423E+00  7.63111423E+00
  27   27   27     Cl   17  --   1.97320087E+02  1.70840082E+01 -6.00802031E-01  7.57060763E+00
  28   28   28     K    19  --   1.39254427E+02  1.75977601E+01 -3.05152571E+00  8.13072051E+00
  29   29   29     K    19  --   1.44547591E+02  1.85287737E+01  7.40323215E-01  8.12348640E+00
  30   30   30     Ag   47  --   1.44960988E+02  4.38747682E+01  3.76345164E+00  1.83907416E+01
  31   31   31     Ag   47  --   1.41777749E+02  4.39768834E+01 -9.65899199E-01  1.83501367E+01
  32   32   32     Sn   50  --   1.34408470E+02  4.63903182E+01 -7.27075638E-01  1.25564000E+01
  33   33   33     Sn   50  --   1.36898865E+02  4.75586093E+01 -1.27067784E+00  1.25246593E+01
  34   34   34     Sn   50  --   1.30176415E+02  4.59040023E+01 -1.72594729E+00  1.24619525E+01
  35   35   35     Sn   50  --   1.19756520E+02  4.60931334E+01  1.44101967E+00  1.24078553E+01
  36   36   36     Sn   50  --   1.57899709E+02  4.75675032E+01  1.54543257E+00  1.25622101E+01
  37   37   37     Sn   50  --   1.46254468E+02  4.61236057E+01  1.18292550E+00  1.25634869E+01
  38   38   38     Sn   50  --   1.45381827E+02  4.76672335E+01  1.72678155E+00  1.25229361E+01
  39   39   39     Sn   50  --   1.80986119E+02  5.12669896E+01 -1.71361979E+00  1.26731331E+01
  40   40   40     Sn   50  --   1.39470860E+02  4.63210681E+01  2.20162847E-01  1.24712783E+01
  41   41   41     Au   79  --   2.12745615E+02  8.28921562E+01 -7.70080909E-01  1.95353790E+01
  42   42   42     Au   79  --   1.88554390E+02  8.57901162E+01  6.70006188E-01  1.93222157E+01
  43   43   43     Au   79  --   1.72822519E+02  1.40539588E+02 -2.11353457E+01  1.91346921E+01
  44   44   44     Tl   81  --   2.27672756E+02  1.04874051E+02 -6.03196000E+00  1.41985123E+01
  45   45   45     Tl   81  --   2.17195778E+02  7.34900342E+01  9.21452633E-03  1.41916152E+01
------------------------------------------------------------------------------------------------
  Sum                            8.80371756E+03  1.51168964E+03 -3.81324573E-11  4.57999992E+02
```

The error bar is the root of the sum of the squares of the two changes in each element's mean. It covers the settings and the choice between these two functionals, and not the choice of how to divide space.

| Element | First run (e) | Lighter settings (e) | HSE06 (e) | ± |
| --- | --- | --- | --- | --- |
| K | +0.871 | +0.872 | +0.873 | 0.002 |
| Tl | +0.784 | +0.785 | +0.805 | 0.020 |
| Ag | +0.628 | +0.629 | +0.630 | 0.001 |
| Sn | +1.466 | +1.463 | +1.473 | 0.010 |
| Au | -0.348 | -0.347 | -0.331 | 0.017 |
| Cl | -0.619 | -0.619 | -0.625 | 0.007 |

Hirshfeld's rule divides space otherwise. It shares the density at each point among the atoms in proportion to their free, neutral densities, and usually gives smaller charges. Here it was applied to the smooth valence density of the first run.

```
* Integrated atomic properties
# Integrable properties 1 to 4
# Id   cp   ncp   Name  Z   mult     Volume            Pop             Lap          electrons
  1    1    1      Cl   17  --   1.66743874E+02  1.69303640E+01 -1.00448989E+00  7.20091527E+00
  2    2    2      Cl   17  --   1.65291663E+02  1.69773883E+01 -1.03109669E+00  7.16722834E+00
  3    3    3      Cl   17  --   1.77081066E+02  1.69778241E+01 -9.20018262E-01  7.19386898E+00
  4    4    4      Cl   17  --   1.68517949E+02  1.71430568E+01 -7.97192063E-01  7.17104711E+00
  5    5    5      Cl   17  --   1.56509700E+02  1.71185425E+01 -9.17411733E-01  7.16545361E+00
  6    6    6      Cl   17  --   1.76578587E+02  1.84044349E+01 -7.72570583E-01  7.14126529E+00
  7    7    7      Cl   17  --   1.88027253E+02  1.69572284E+01 -7.82268904E-01  7.16812673E+00
  8    8    8      Cl   17  --   1.79081429E+02  1.73799283E+01 -9.23146426E-01  7.17300818E+00
  9    9    9      Cl   17  --   1.67828451E+02  1.68934518E+01 -1.00958270E+00  7.14815598E+00
  10   10   10     Cl   17  --   1.78330375E+02  1.69821077E+01 -8.56220088E-01  7.16568399E+00
  11   11   11     Cl   17  --   1.65950062E+02  1.68642138E+01 -9.23204588E-01  7.15681358E+00
  12   12   12     Cl   17  --   1.89011107E+02  1.67595849E+01 -8.74068288E-01  7.14107274E+00
  13   13   13     Cl   17  --   2.07626890E+02  1.70632938E+01 -7.55884709E-01  7.16950999E+00
  14   14   14     Cl   17  --   1.65419706E+02  1.69865023E+01 -9.05096577E-01  7.16625740E+00
  15   15   15     Cl   17  --   1.82686974E+02  1.79437863E+01 -8.66591255E-01  7.17409241E+00
  16   16   16     Cl   17  --   1.87809709E+02  1.66793245E+01 -9.26758021E-01  7.17577811E+00
  17   17   17     Cl   17  --   1.77059609E+02  1.69768201E+01 -7.92456258E-01  7.15359997E+00
  18   18   18     Cl   17  --   1.55141297E+02  1.71609582E+01 -9.94025884E-01  7.16827302E+00
  19   19   19     Cl   17  --   1.84255812E+02  1.69363884E+01 -8.25962949E-01  7.17120877E+00
  20   20   20     Cl   17  --   1.76652832E+02  2.03456928E+01 -8.39153448E-01  7.14059987E+00
  21   21   21     Cl   17  --   1.76427803E+02  1.68615039E+01 -8.07166578E-01  7.17459222E+00
  22   22   22     Cl   17  --   1.90192262E+02  1.69034288E+01 -9.22322681E-01  7.17475429E+00
  23   23   23     Cl   17  --   1.78710491E+02  1.70312878E+01 -8.49721533E-01  7.19194789E+00
  24   24   24     Cl   17  --   1.68220841E+02  1.71843991E+01 -9.00957394E-01  7.21393574E+00
  25   25   25     Cl   17  --   1.46232195E+02  1.66286613E+01 -9.88577993E-01  7.17487579E+00
  26   26   26     Cl   17  --   1.90864662E+02  1.67744361E+01 -9.02268934E-01  7.16844609E+00
  27   27   27     Cl   17  --   1.62958389E+02  1.67345999E+01 -7.14557547E-01  7.13708337E+00
  28   28   28     K    19  --   2.65474074E+02  1.91504674E+01  1.88947056E+00  8.85057177E+00
  29   29   29     K    19  --   2.55271251E+02  1.85233191E+01  1.91082496E+00  8.84055336E+00
  30   30   30     Ag   47  --   1.83051130E+02  4.54457000E+01  5.39234293E-01  1.87948575E+01
  31   31   31     Ag   47  --   1.83339156E+02  4.53411127E+01  6.73270763E-01  1.87678306E+01
  32   32   32     Sn   50  --   2.12376410E+02  4.79593905E+01  2.21651512E+00  1.36675169E+01
  33   33   33     Sn   50  --   2.20968683E+02  6.54573131E+01  2.28925695E+00  1.36703791E+01
  34   34   34     Sn   50  --   2.23166329E+02  4.86259780E+01  2.32098879E+00  1.36465315E+01
  35   35   35     Sn   50  --   2.06612040E+02  4.80702560E+01  2.41373342E+00  1.36608196E+01
  36   36   36     Sn   50  --   2.47019311E+02  4.78702076E+01  2.06889716E+00  1.36586918E+01
  37   37   37     Sn   50  --   2.30835757E+02  4.80139590E+01  2.14336013E+00  1.36740704E+01
  38   38   38     Sn   50  --   2.43329397E+02  4.77670468E+01  2.19879371E+00  1.36574031E+01
  39   39   39     Sn   50  --   2.64828867E+02  4.86796232E+01  1.97051754E+00  1.36341758E+01
  40   40   40     Sn   50  --   2.39276248E+02  7.52031831E+01  2.18765603E+00  1.36507482E+01
  41   41   41     Au   79  --   1.71172374E+02  8.55934422E+01 -1.56977994E+00  1.89979831E+01
  42   42   42     Au   79  --   1.66736204E+02  7.63085579E+01 -1.11405408E+00  1.89531928E+01
  43   43   43     Au   79  --   1.64560507E+02  7.76591483E+01 -8.22120764E-01  1.89278927E+01
  44   44   44     Tl   81  --   3.05239355E+02  8.57830031E+01  1.23325569E+00  1.47010888E+01
  45   45   45     Tl   81  --   2.91249482E+02  7.91536533E+01  1.25295161E+00  1.46980994E+01
------------------------------------------------------------------------------------------------
  Sum                            8.80371756E+03  1.47420457E+03 -6.21516416E-09  4.58000001E+02
```

critic2 took 28.1 s, reading the grids included, with 16 threads (AMD EPYC).

| Element | Valence | Mean N | Hirshfeld charge (e) | Bader charge (e) |
| --- | --- | --- | --- | --- |
| K | 9 | 8.846 | +0.154 | +0.871 |
| Tl | 15 | 14.700 | +0.300 | +0.784 |
| Ag | 19 | 18.781 | +0.219 | +0.628 |
| Sn | 14 | 13.658 | +0.342 | +1.466 |
| Au | 19 | 18.960 | +0.040 | -0.348 |
| Cl | 7 | 7.168 | -0.168 | -0.619 |

The nominal charges are oxidation states that were assumed with the composition, and not calculated, so they need not be this structure's. Against them the mean Bader charges are K +0.87 for +1 (87%), Tl +0.78 for +1 (78%), Ag +0.63 for +1 (63%), Sn +1.47 for +2 (73%), Au -0.35 for +1 (the opposite sign) and Cl -0.62 for -1 (62%).

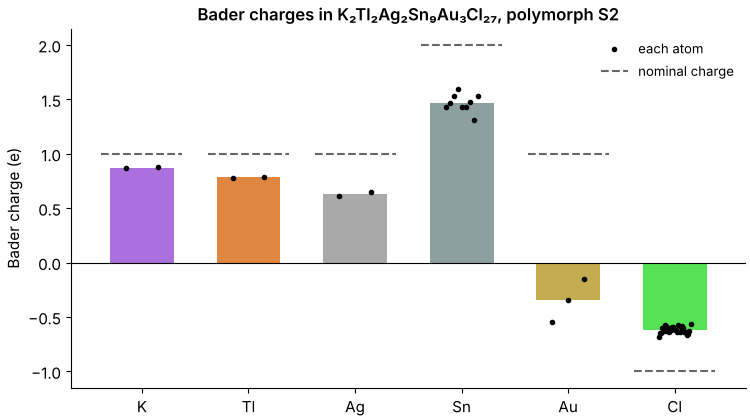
The Bader charge of each atom (dots) and each element's mean (bars), with the assumed nominal charges (dashed).

Neighbours are pairs with no third atom in the sphere that they span, and within 1.2 times either atom's nearest distance, with each distance scaled by the two covalent radii. A contact with under a fifth of the density of the densest one between the same elements is left out, as is one whose line dips twice. Along each pair's straight line the density of all electrons was interpolated, and its least value found. That lies close to the bond critical point of an unbent bond. It is low where closed shells touch, and higher where electrons are shared. Its place divides the distance into two radii.

| Pair | Distance (Å) | In the cell | Least density (e/Å³) | First radius (Å) | Second radius (Å) |
| --- | --- | --- | --- | --- | --- |
| Sn9–Cl13 | 2.372 | 1 | 0.567 | 1.11 | 1.26 |
| Sn3–Cl19 | 2.380 | 1 | 0.559 | 1.12 | 1.26 |
| Sn4–Cl12 | 2.382 | 1 | 0.558 | 1.12 | 1.26 |
| Sn5–Cl15 | 2.400 | 1 | 0.534 | 1.13 | 1.27 |
| Sn7–Cl21 | 2.406 | 1 | 0.529 | 1.13 | 1.28 |
| Sn4–Cl10 | 2.411 | 1 | 0.524 | 1.13 | 1.28 |
| Sn9–Cl27 | 2.413 | 1 | 0.520 | 1.13 | 1.28 |
| Sn2–Cl7 | 2.414 | 1 | 0.524 | 1.13 | 1.28 |
| Sn5–Cl14 | 2.420 | 1 | 0.512 | 1.14 | 1.28 |
| Sn9–Cl26 | 2.422 | 1 | 0.511 | 1.14 | 1.28 |
| Sn4–Cl11 | 2.424 | 1 | 0.513 | 1.14 | 1.28 |
| Sn7–Cl22 | 2.427 | 1 | 0.503 | 1.14 | 1.29 |
| Sn7–Cl20 | 2.430 | 1 | 0.505 | 1.14 | 1.29 |
| Sn3–Cl8 | 2.440 | 1 | 0.492 | 1.15 | 1.29 |
| Sn2–Cl5 | 2.441 | 1 | 0.494 | 1.15 | 1.29 |
| Sn6–Cl16 | 2.443 | 1 | 0.488 | 1.15 | 1.29 |
| Sn6–Cl4 | 2.447 | 1 | 0.486 | 1.15 | 1.30 |
| Sn2–Cl6 | 2.450 | 1 | 0.486 | 1.15 | 1.30 |
| Sn3–Cl9 | 2.455 | 1 | 0.477 | 1.15 | 1.30 |
| Sn5–Cl17 | 2.456 | 1 | 0.477 | 1.15 | 1.30 |
| Sn1–Cl3 | 2.459 | 1 | 0.476 | 1.16 | 1.30 |
| Sn1–Cl2 | 2.482 | 1 | 0.459 | 1.17 | 1.32 |
| Sn6–Cl18 | 2.482 | 1 | 0.457 | 1.17 | 1.32 |
| Sn8–Cl23 | 2.550 | 1 | 0.401 | 1.20 | 1.35 |
| Sn1–Cl1 | 2.556 | 1 | 0.392 | 1.20 | 1.35 |
| Sn8–Cl25 | 2.601 | 1 | 0.360 | 1.22 | 1.38 |
| Sn8–Cl24 | 2.684 | 1 | 0.308 | 1.29 | 1.40 |
| Sn1–Cl25 | 3.006 | 1 | 0.166 | 1.44 | 1.56 |
| Sn8–Cl9 | 3.047 | 1 | 0.154 | 1.49 | 1.55 |
| Sn3–Au3 | 2.581 | 1 | 0.502 | 1.26 | 1.32 |
| Sn9–Au2 | 2.582 | 1 | 0.504 | 1.27 | 1.32 |
| Sn7–Au1 | 2.640 | 1 | 0.450 | 1.29 | 1.35 |
| Sn5–Au1 | 2.650 | 1 | 0.436 | 1.30 | 1.35 |
| Sn6–Au1 | 2.658 | 1 | 0.431 | 1.30 | 1.36 |
| Sn2–Au2 | 2.660 | 1 | 0.435 | 1.30 | 1.36 |
| Sn4–Au2 | 2.684 | 1 | 0.412 | 1.29 | 1.40 |
| Sn4–Au3 | 2.689 | 1 | 0.405 | 1.29 | 1.40 |
| Sn1–Au1 | 2.708 | 1 | 0.397 | 1.33 | 1.38 |
| Au2–Au3 | 2.670 | 1 | 0.434 | 1.33 | 1.33 |
| Au3–Cl17 | 2.692 | 1 | 0.308 | 1.35 | 1.35 |
| Ag1–Cl24 | 2.557 | 1 | 0.345 | 1.25 | 1.30 |
| Ag1–Cl27 | 2.593 | 1 | 0.316 | 1.27 | 1.32 |
| Ag1–Cl6 | 2.635 | 1 | 0.296 | 1.29 | 1.34 |
| Ag2–Cl23 | 2.651 | 1 | 0.283 | 1.27 | 1.38 |
| Ag2–Cl4 | 2.678 | 1 | 0.262 | 1.31 | 1.37 |
| Ag2–Cl20 | 2.688 | 1 | 0.262 | 1.29 | 1.40 |
| Ag1–Cl25 | 2.798 | 1 | 0.212 | 1.37 | 1.43 |
| Ag2–Cl1 | 2.880 | 1 | 0.178 | 1.41 | 1.47 |
| Ag1–Cl5 | 2.948 | 1 | 0.155 | 1.44 | 1.50 |
| Ag2–Cl25 | 3.116 | 1 | 0.110 | 1.53 | 1.59 |
| Tl1–Cl8 | 3.145 | 1 | 0.127 | 1.57 | 1.57 |
| Tl2–Cl3 | 3.154 | 1 | 0.119 | 1.61 | 1.55 |
| Tl1–Cl21 | 3.157 | 1 | 0.126 | 1.58 | 1.58 |
| Tl1–Cl7 | 3.168 | 1 | 0.124 | 1.58 | 1.58 |
| Tl2–Cl16 | 3.189 | 1 | 0.118 | 1.59 | 1.59 |
| Tl2–Cl11 | 3.229 | 1 | 0.111 | 1.61 | 1.61 |
| Tl1–Cl10 | 3.243 | 1 | 0.102 | 1.62 | 1.62 |
| Tl2–Cl18 | 3.245 | 1 | 0.106 | 1.62 | 1.62 |
| Tl2–Cl26 | 3.319 | 1 | 0.091 | 1.66 | 1.66 |
| Tl1–Cl24 | 3.321 | 1 | 0.092 | 1.66 | 1.66 |
| Tl1–Cl18 | 3.331 | 1 | 0.091 | 1.67 | 1.67 |
| Tl2–Cl6 | 3.381 | 1 | 0.083 | 1.69 | 1.69 |
| Tl2–Cl24 | 3.490 | 1 | 0.066 | 1.75 | 1.75 |
| Tl2–Cl10 | 3.549 | 1 | 0.059 | 1.77 | 1.77 |
| Tl1–Cl5 | 3.628 | 1 | 0.052 | 1.81 | 1.81 |
| K1–Cl15 | 3.067 | 1 | 0.088 | 1.44 | 1.63 |
| K1–Cl22 | 3.084 | 1 | 0.085 | 1.45 | 1.63 |
| K1–Cl23 | 3.102 | 1 | 0.086 | 1.46 | 1.64 |
| K1–Cl2 | 3.154 | 1 | 0.077 | 1.48 | 1.67 |
| K2–Cl8 | 3.179 | 1 | 0.073 | 1.49 | 1.68 |
| K2–Cl14 | 3.183 | 1 | 0.071 | 1.50 | 1.69 |
| K2–Cl1 | 3.188 | 1 | 0.069 | 1.50 | 1.69 |
| K1–Cl1 | 3.196 | 1 | 0.071 | 1.50 | 1.69 |
| K1–Cl16 | 3.217 | 1 | 0.061 | 1.51 | 1.71 |
| K2–Cl9 | 3.226 | 1 | 0.065 | 1.52 | 1.71 |
| K2–Cl13 | 3.250 | 1 | 0.064 | 1.53 | 1.72 |
| K2–Cl11 | 3.266 | 1 | 0.060 | 1.54 | 1.73 |
| K1–Cl3 | 3.267 | 1 | 0.062 | 1.54 | 1.73 |
| K2–Cl12 | 3.404 | 1 | 0.045 | 1.57 | 1.84 |
| K1–Cl12 | 3.432 | 1 | 0.041 | 1.61 | 1.82 |
| K2–Cl26 | 3.467 | 1 | 0.040 | 1.59 | 1.87 |
| K2–Cl20 | 3.485 | 1 | 0.034 | 1.64 | 1.85 |
| Tl2–Ag1 | 3.907 | 1 | 0.037 | 1.99 | 1.91 |
| K1–Sn1 | 3.922 | 1 | 0.034 | 1.73 | 2.20 |

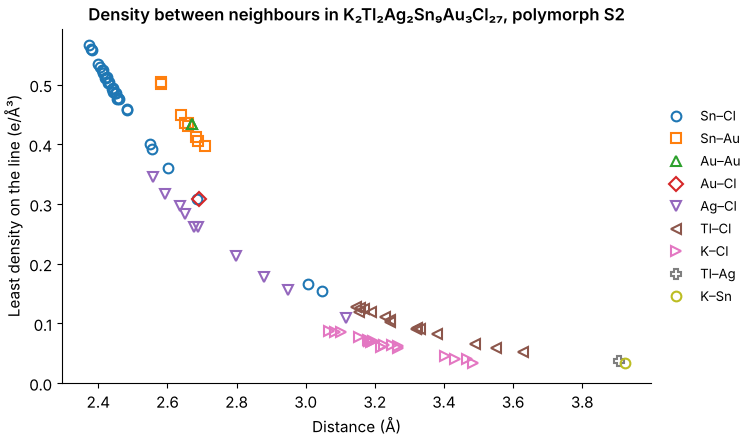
The least electron density on the straight line between each pair of neighbours, against their distance.

This is the density in e/Å³ along the densest contact of each pair of elements, against the share of the way from the first atom to the second.

| Share | Sn–Cl, 2.37 Å | Sn–Au, 2.58 Å | Au–Au, 2.67 Å | Au–Cl, 2.69 Å | Ag–Cl, 2.56 Å | Tl–Cl, 3.15 Å | K–Cl, 3.07 Å | Tl–Ag, 3.91 Å | K–Sn, 3.92 Å |
| --- | --- | --- | --- | --- | --- | --- | --- | --- | --- |
| 0.15 | 26.6 | 23.6 | 24.5 | 23.9 | 18 | 16 | 4.2 | 8.07 | 2.96 |
| 0.20 | 14.8 | 11.1 | 10.2 | 10.2 | 10.7 | 6.2 | 2.7 | 2.43 | 1.28 |
| 0.25 | 6.42 | 4.28 | 4.63 | 4.65 | 5.02 | 2.37 | 1.4 | 0.834 | 0.472 |
| 0.30 | 2.66 | 1.78 | 2.15 | 2.11 | 2.23 | 0.99 | 0.649 | 0.336 | 0.169 |
| 0.35 | 1.24 | 0.926 | 1.11 | 1.01 | 1.04 | 0.466 | 0.294 | 0.151 | 0.0679 |
| 0.40 | 0.73 | 0.63 | 0.665 | 0.543 | 0.553 | 0.245 | 0.144 | 0.0764 | 0.0384 |
| 0.45 | 0.579 | 0.525 | 0.484 | 0.355 | 0.375 | 0.153 | 0.0925 | 0.0455 | 0.0343 |
| 0.50 | 0.582 | 0.506 | 0.434 | 0.308 | 0.349 | 0.127 | 0.0945 | 0.0366 | 0.0405 |
| 0.55 | 0.679 | 0.57 | 0.478 | 0.352 | 0.418 | 0.15 | 0.138 | 0.0417 | 0.0537 |
| 0.60 | 0.86 | 0.775 | 0.655 | 0.483 | 0.58 | 0.228 | 0.234 | 0.0626 | 0.0765 |
| 0.65 | 1.13 | 1.28 | 1.09 | 0.723 | 0.848 | 0.388 | 0.414 | 0.117 | 0.118 |
| 0.70 | 1.48 | 2.48 | 2.15 | 1.09 | 1.24 | 0.68 | 0.727 | 0.255 | 0.213 |
| 0.75 | 1.84 | 5.3 | 4.66 | 1.58 | 1.69 | 1.15 | 1.21 | 0.669 | 0.488 |
| 0.80 | 2.42 | 11.4 | 10.3 | 2.06 | 2.18 | 1.75 | 1.79 | 2.07 | 1.58 |
| 0.85 | 6.76 | 27.7 | 24.6 | 3.88 | 4.78 | 2.5 | 2.62 | 6.92 | 6.65 |

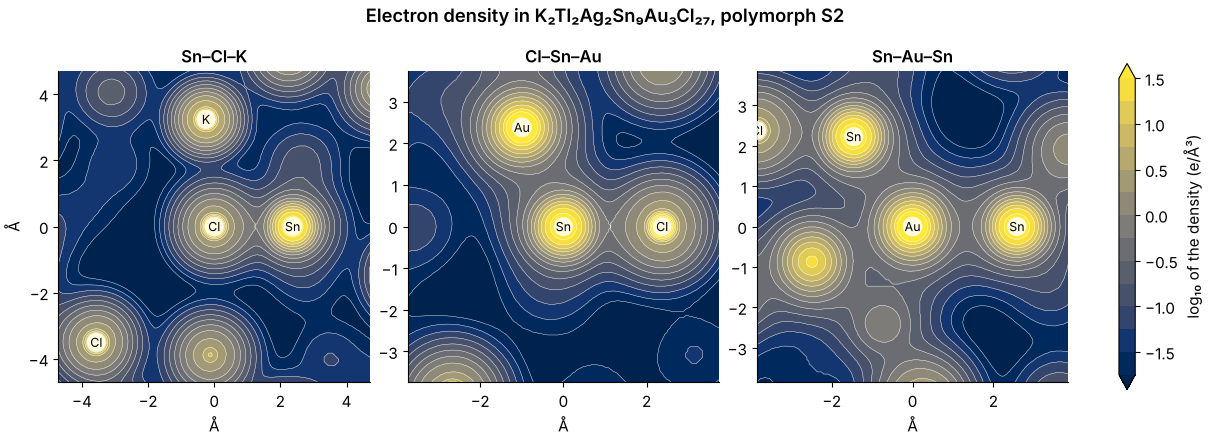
The density of all electrons in planes through Sn–Cl–K, Cl–Sn–Au and Sn–Au–Sn, with contours a quarter of a decade apart. Atoms within 0.35 Å of a plane are labelled.

The electron localisation function, ELF, is near 1 where electrons pair, 0.5 in a uniform gas, and near 0 between closed shells. It was found from the smooth valence orbitals on a grid of 64×64×80 points, so it is only qualitative near a nucleus, and means nothing inside the cores. These are its values along the same lines.

| Share | Sn–Cl | Sn–Au | Au–Au | Au–Cl | Ag–Cl | Tl–Cl | K–Cl | Tl–Ag | K–Sn |
| --- | --- | --- | --- | --- | --- | --- | --- | --- | --- |
| 0.25 | 0.09 | 0.18 | 0.55 | 0.58 | 0.59 | 0.26 | 0.86 | 0.40 | 0.75 |
| 0.30 | 0.18 | 0.33 | 0.45 | 0.48 | 0.47 | 0.39 | 0.79 | 0.39 | 0.38 |
| 0.35 | 0.26 | 0.42 | 0.35 | 0.34 | 0.31 | 0.38 | 0.51 | 0.32 | 0.05 |
| 0.40 | 0.28 | 0.44 | 0.29 | 0.21 | 0.16 | 0.25 | 0.13 | 0.17 | 0.01 |
| 0.45 | 0.32 | 0.45 | 0.29 | 0.14 | 0.11 | 0.12 | 0.03 | 0.05 | 0.01 |
| 0.50 | 0.47 | 0.41 | 0.29 | 0.17 | 0.18 | 0.09 | 0.05 | 0.03 | 0.03 |
| 0.55 | 0.67 | 0.32 | 0.27 | 0.34 | 0.42 | 0.19 | 0.31 | 0.04 | 0.04 |
| 0.60 | 0.79 | 0.28 | 0.27 | 0.64 | 0.70 | 0.53 | 0.69 | 0.08 | 0.07 |
| 0.65 | 0.82 | 0.34 | 0.34 | 0.81 | 0.83 | 0.78 | 0.83 | 0.13 | 0.11 |
| 0.70 | 0.81 | 0.45 | 0.44 | 0.87 | 0.86 | 0.87 | 0.88 | 0.20 | 0.15 |
| 0.75 | 0.76 | 0.56 | 0.55 | 0.87 | 0.85 | 0.89 | 0.89 | 0.32 | 0.24 |

| Pair | Mean ELF where the density is least |
| --- | --- |
| Sn–Cl | 0.33 |
| Sn–Au | 0.39 |
| Au–Au | 0.29 |
| Au–Cl | 0.17 |
| Ag–Cl | 0.11 |
| Tl–Cl | 0.07 |
| K–Cl | 0.02 |
| Tl–Ag | 0.03 |
| K–Sn | 0.01 |

Its maxima above 0.6 that lie over 0.45 Å from every nucleus mark bonding pairs, lone pairs, or the closed outer shell of an anion or a cation. One this close to a heavy atom can lie inside its core. In a void with almost no density the function is unreliable. Those over 0.5 Å beyond the nearest atom's covalent radius aren't listed. This is the highest beside each site.

| Nearest site | ELF | Fractional position | Distance (Å) | Next nearest | Its distance (Å) |
| --- | --- | --- | --- | --- | --- |
| Cl27 | 0.91 | 0.281 0.344 0.362 | 0.78 | Sn9 | 2.75 |
| Cl10 | 0.91 | 0.484 0.594 0.388 | 0.79 | Sn4 | 2.76 |
| Cl20 | 0.91 | 0.281 0.203 0.888 | 0.81 | Sn7 | 2.87 |
| Cl6 | 0.91 | 0.016 0.188 0.550 | 0.77 | Sn2 | 2.81 |
| Cl12 | 0.91 | 0.375 0.656 0.712 | 0.80 | Sn4 | 2.73 |
| Cl14 | 0.91 | 0.734 0.188 0.675 | 0.80 | Cl11 | 2.64 |
| Cl17 | 0.91 | 0.984 0.594 0.838 | 0.80 | Sn5 | 2.75 |
| Cl13 | 0.91 | 0.234 0.250 0.612 | 0.77 | Sn9 | 2.68 |
| Cl7 | 0.91 | 0.109 0.578 0.612 | 0.77 | Sn2 | 2.69 |
| Cl11 | 0.91 | 0.750 0.938 0.650 | 0.77 | Sn4 | 2.73 |
| Cl21 | 0.91 | 0.359 0.516 0.175 | 0.77 | Sn7 | 2.70 |
| Cl19 | 0.91 | 0.953 0.141 0.738 | 0.78 | Sn3 | 2.69 |
| Cl4 | 0.90 | 0.547 0.391 0.275 | 0.74 | Sn6 | 2.77 |
| Cl9 | 0.90 | 0.219 0.844 0.825 | 0.76 | Sn3 | 2.76 |
| Cl22 | 0.90 | 0.234 0.578 0.888 | 0.79 | Sn7 | 2.81 |
| Cl15 | 0.90 | 0.531 0.484 0.825 | 0.79 | Sn5 | 2.74 |
| Cl3 | 0.90 | 0.688 0.094 0.212 | 0.78 | Sn1 | 2.70 |
| Cl8 | 0.90 | 0.125 0.984 0.550 | 0.76 | Sn3 | 2.84 |
| Cl26 | 0.90 | 0.375 0.984 0.412 | 0.80 | Sn9 | 2.84 |
| Cl5 | 0.90 | 0.031 0.391 0.312 | 0.78 | Sn2 | 2.69 |
| Cl23 | 0.90 | 0.328 0.969 0.200 | 0.82 | Ag2 | 2.91 |
| Cl16 | 0.90 | 0.562 0.641 0.188 | 0.80 | Sn6 | 2.75 |
| Cl2 | 0.90 | 0.750 0.844 0.938 | 0.80 | K1 | 2.41 |
| Cl18 | 0.90 | 0.906 0.688 0.388 | 0.79 | Tl1 | 2.65 |
| Cl24 | 0.90 | 0.938 0.812 0.238 | 0.77 | Tl2 | 2.98 |
| Cl1 | 0.90 | 0.531 0.000 0.938 | 0.81 | K1 | 2.45 |
| Cl25 | 0.89 | 0.141 0.141 0.088 | 0.75 | Ag2 | 2.45 |
| K2 | 0.88 | 0.422 0.047 0.662 | 0.67 | Cl26 | 2.80 |
| K1 | 0.88 | 0.469 0.797 0.962 | 0.67 | Cl22 | 2.74 |
| Sn8 | 0.78 | 0.984 0.719 0.000 | 1.56 | Cl17 | 2.86 |
| Au2 | 0.64 | 0.719 0.453 0.550 | 0.50 | Sn2 | 2.21 |
| Au3 | 0.64 | 0.844 0.625 0.675 | 0.48 | Cl17 | 2.27 |
| Au1 | 0.63 | 0.875 0.406 0.062 | 0.50 | Sn6 | 2.16 |
| Ag1 | 0.63 | 0.031 0.109 0.350 | 0.53 | Cl6 | 2.12 |
| Ag2 | 0.62 | 0.391 0.141 0.100 | 0.53 | Cl23 | 2.19 |
| Sn6 | 0.61 | 0.906 0.547 0.162 | 1.46 | Au1 | 2.07 |

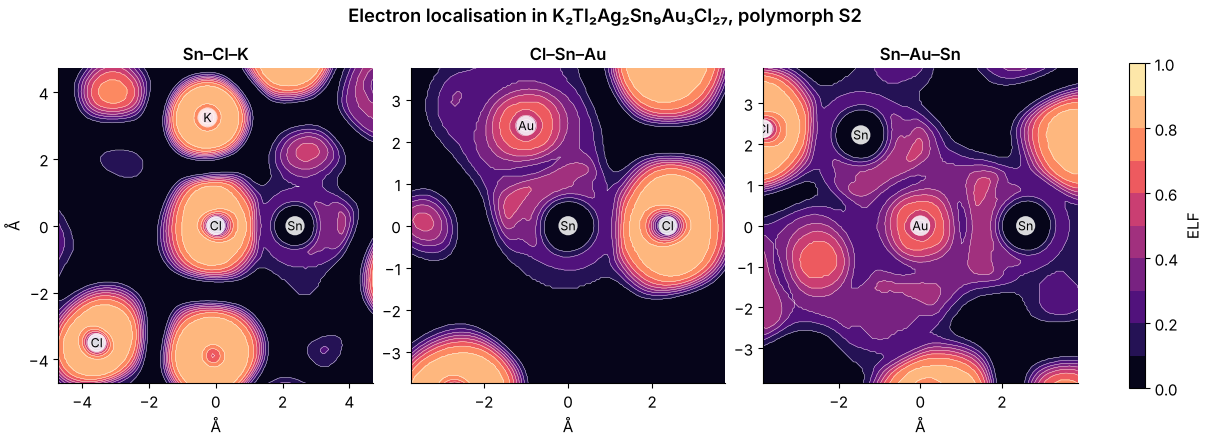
The electron localisation function of the valence electrons in planes through Sn–Cl–K, Cl–Sn–Au and Sn–Au–Sn. Atoms within 0.35 Å of a plane are labelled, and values inside their cores mean nothing. Any specks or ragged edges where the density is low are numerical noise.

VASP averages an electron's electrostatic energy in the smooth density over a small sphere round each nucleus. Between atoms of one element, a lower energy tends to bind the core electrons more tightly. It isn't a core level, which also feels exchange and correlation, and the true shape of the atom's own shells inside its sphere. So calculated core levels can split by more or less. These are VASP's values in eV, with the atoms in order of atomic number.

```
 average (electrostatic) potential at core
       1-151.3383       2-151.6420       3-151.4209       4-151.6030       5-151.7408
       6-151.8451       7-151.5499       8-151.5668       9-151.6870      10-151.6470
      11-151.6575      12-151.6434      13-151.2808      14-151.6116      15-151.4491
      16-151.5213      17-151.8029      18-151.8558      19-151.4652      20-151.6606
      21-151.4317      22-151.4419      23-151.3727      24-151.4442      25-151.5802
      26-151.6385      27-151.8051      28 -83.5579      29 -83.7511      30 -95.9464
      31 -95.8177      32 -84.4443      33 -84.6372      34 -84.5409      35 -84.7657
      36 -84.4891      37 -84.5761      38 -84.4975      39 -84.1868      40 -84.5214
      41 -97.9389      42 -97.8747      43 -97.4230      44 -56.4114      45 -56.4686
```

| Site | Energy at the core (eV) | Below the element's mean (eV) | Madelung potential of the Bader charges (V) | Of the nominal charges (V) |
| --- | --- | --- | --- | --- |
| K1 | -83.558 | -0.10 | -7.68 | -11.11 |
| K2 | -83.751 | +0.10 | -7.57 | -11.86 |
| Tl1 | -56.411 | -0.03 | -6.40 | -9.77 |
| Tl2 | -56.469 | +0.03 | -6.43 | -9.97 |
| Ag1 | -95.946 | +0.06 | -6.57 | -11.72 |
| Ag2 | -95.818 | -0.06 | -7.21 | -12.15 |
| Sn1 | -84.444 | -0.07 | -9.74 | -10.98 |
| Sn2 | -84.637 | +0.12 | -10.47 | -11.49 |
| Sn3 | -84.541 | +0.02 | -11.26 | -14.13 |
| Sn4 | -84.766 | +0.25 | -11.01 | -11.32 |
| Sn5 | -84.489 | -0.03 | -9.37 | -9.15 |
| Sn6 | -84.576 | +0.06 | -9.23 | -9.78 |
| Sn7 | -84.498 | -0.02 | -10.69 | -12.54 |
| Sn8 | -84.187 | -0.33 | -9.51 | -14.68 |
| Sn9 | -84.521 | 0.00 | -11.55 | -14.78 |
| Au1 | -97.939 | +0.19 | +10.44 | +7.72 |
| Au2 | -97.875 | +0.13 | +6.91 | +4.80 |
| Au3 | -97.423 | -0.32 | +4.32 | +2.79 |
| Cl1 | -151.338 | -0.24 | +5.85 | +7.83 |
| Cl2 | -151.642 | +0.06 | +6.88 | +10.95 |
| Cl3 | -151.421 | -0.16 | +5.43 | +7.60 |
| Cl4 | -151.603 | +0.02 | +5.49 | +9.57 |
| Cl5 | -151.741 | +0.16 | +6.36 | +10.83 |
| Cl6 | -151.845 | +0.26 | +4.35 | +6.39 |
| Cl7 | -151.550 | -0.03 | +4.21 | +6.80 |
| Cl8 | -151.567 | -0.01 | +4.69 | +5.05 |
| Cl9 | -151.687 | +0.11 | +5.09 | +6.33 |
| Cl10 | -151.647 | +0.07 | +4.65 | +6.08 |
| Cl11 | -151.657 | +0.08 | +5.76 | +7.87 |
| Cl12 | -151.643 | +0.06 | +4.39 | +5.47 |
| Cl13 | -151.281 | -0.30 | +3.72 | +4.39 |
| Cl14 | -151.612 | +0.03 | +5.60 | +9.88 |
| Cl15 | -151.449 | -0.13 | +5.48 | +9.74 |
| Cl16 | -151.521 | -0.06 | +5.37 | +7.61 |
| Cl17 | -151.803 | +0.22 | +5.43 | +12.45 |
| Cl18 | -151.856 | +0.27 | +6.78 | +11.75 |
| Cl19 | -151.465 | -0.12 | +5.28 | +8.46 |
| Cl20 | -151.661 | +0.08 | +4.23 | +5.87 |
| Cl21 | -151.432 | -0.15 | +4.28 | +5.99 |
| Cl22 | -151.442 | -0.14 | +5.02 | +7.00 |
| Cl23 | -151.373 | -0.21 | +4.17 | +5.03 |
| Cl24 | -151.444 | -0.14 | +5.84 | +8.29 |
| Cl25 | -151.580 | 0.00 | +5.90 | +9.12 |
| Cl26 | -151.638 | +0.06 | +4.51 | +4.79 |
| Cl27 | -151.805 | +0.22 | +3.99 | +5.43 |

The Madelung potentials are Ewald sums over point charges at the other nuclei. A higher one binds electrons more tightly, but it leaves out the atom's own charge and the shapes of its neighbours, so it need not follow small shifts. Their energy, E = ½ Σ qV, is -2.93 eV per atom with the Bader charges and -5.28 with the nominal ones.

## Thermal expansion and heat capacity of polymorph S2

The phonons here are calculated in the learned interatomic potential that was used for the structure search.

A harmonic crystal doesn't expand. A real one does because its frequencies change with strain, so that straining it can lower the phonons' free energy at the cost of some elastic energy. Two routes are taken. The first expands to first order about the static structure, which gives every direction. The second finds the least of the free energy over several volumes, which also gives the bulk modulus against temperature, but it keeps the static shape of the cell at each volume. Neither includes the change of frequency that the phonons' own amplitudes bring.

### Polymorph S2

The structure (P1, 45 atoms) was taken from DFT and relaxed again in the learned potential, since phonons need a structure at rest in the forces that are used. Its volume went from 28.991 to 28.958 Å³ per atom, a change of −0.1%, and the furthest that an atom moved within the cell was 0.148 Å. The conventional cell is then a = 10.121, b = 10.548 and c = 12.971 Å, with α = 106.6°, β = 91.4° and γ = 100.0°.

The force constants come from moving each of the 45 atoms of the primitive cell by ±0.02 Å along three axes, in a supercell of 1485 atoms whose shortest repeat is 36.1 Å. On a mesh of 8×8×6 wave vectors, which avoids Γ, the frequencies reach 10.80 THz and average 3.98 THz. The lowest is 0.09 THz, so none is imaginary.

The mesh's modes are spread as follows, per atom of the crystal. Each mode is divided among the elements by their shares of its kinetic energy.

| Frequency (THz) | All | Cl | K | Ag | Sn | Au | Tl |
| --- | --- | --- | --- | --- | --- | --- | --- |
| 0.00 to 0.36 | 0.0126 | 0.0035 | 0.0002 | 0.0010 | 0.0036 | 0.0020 | 0.0022 |
| 0.36 to 0.72 | 0.1516 | 0.0419 | 0.0022 | 0.0223 | 0.0329 | 0.0172 | 0.0352 |
| 0.72 to 1.08 | 0.2130 | 0.0554 | 0.0027 | 0.0399 | 0.0467 | 0.0237 | 0.0446 |
| 1.08 to 1.44 | 0.2045 | 0.0740 | 0.0063 | 0.0202 | 0.0567 | 0.0242 | 0.0232 |
| 1.44 to 1.80 | 0.2214 | 0.0998 | 0.0116 | 0.0109 | 0.0632 | 0.0252 | 0.0106 |
| 1.80 to 2.16 | 0.2095 | 0.1119 | 0.0125 | 0.0076 | 0.0524 | 0.0155 | 0.0096 |
| 2.16 to 2.52 | 0.1811 | 0.1145 | 0.0127 | 0.0052 | 0.0356 | 0.0099 | 0.0032 |
| 2.52 to 2.88 | 0.1517 | 0.1003 | 0.0096 | 0.0028 | 0.0254 | 0.0122 | 0.0014 |
| 2.88 to 3.24 | 0.1699 | 0.1165 | 0.0161 | 0.0040 | 0.0224 | 0.0099 | 0.0010 |
| 3.24 to 3.60 | 0.1597 | 0.1152 | 0.0109 | 0.0024 | 0.0194 | 0.0111 | 0.0007 |
| 3.60 to 3.96 | 0.1441 | 0.1062 | 0.0093 | 0.0023 | 0.0159 | 0.0099 | 0.0005 |
| 3.96 to 4.32 | 0.1678 | 0.1198 | 0.0196 | 0.0019 | 0.0178 | 0.0083 | 0.0004 |
| 4.32 to 4.68 | 0.1019 | 0.0702 | 0.0125 | 0.0023 | 0.0113 | 0.0053 | 0.0002 |
| 4.68 to 5.04 | 0.0889 | 0.0632 | 0.0031 | 0.0028 | 0.0162 | 0.0034 | 0.0001 |
| 5.04 to 5.40 | 0.1198 | 0.0759 | 0.0018 | 0.0023 | 0.0323 | 0.0073 | 0.0001 |
| 5.40 to 5.76 | 0.0802 | 0.0623 | 0.0016 | 0.0024 | 0.0109 | 0.0031 | 0.0001 |
| 5.76 to 6.12 | 0.0444 | 0.0239 | 0.0000 | 0.0029 | 0.0074 | 0.0103 | 0.0000 |
| 6.48 to 6.84 | 0.0222 | 0.0187 | 0.0001 | 0.0001 | 0.0034 | 0.0000 | 0.0000 |
| 7.20 to 7.56 | 0.0222 | 0.0186 | 0.0001 | 0.0000 | 0.0035 | 0.0000 | 0.0000 |
| 7.56 to 7.92 | 0.0222 | 0.0177 | 0.0000 | 0.0000 | 0.0045 | 0.0000 | 0.0000 |
| 7.92 to 8.28 | 0.0416 | 0.0318 | 0.0000 | 0.0000 | 0.0096 | 0.0001 | 0.0000 |
| 8.28 to 8.64 | 0.0454 | 0.0351 | 0.0000 | 0.0000 | 0.0101 | 0.0001 | 0.0000 |
| 8.64 to 9.00 | 0.0902 | 0.0692 | 0.0000 | 0.0000 | 0.0205 | 0.0003 | 0.0000 |
| 9.00 to 9.36 | 0.1189 | 0.0915 | 0.0001 | 0.0000 | 0.0270 | 0.0003 | 0.0000 |
| 9.36 to 9.73 | 0.0590 | 0.0451 | 0.0000 | 0.0000 | 0.0136 | 0.0003 | 0.0000 |
| 9.73 to 10.09 | 0.0508 | 0.0389 | 0.0000 | 0.0000 | 0.0117 | 0.0002 | 0.0000 |
| 10.09 to 10.45 | 0.0609 | 0.0458 | 0.0000 | 0.0000 | 0.0148 | 0.0002 | 0.0000 |
| 10.45 to 10.81 | 0.0444 | 0.0331 | 0.0000 | 0.0000 | 0.0112 | 0.0001 | 0.0000 |

#### Heat capacity and entropy

With x = hν/kT, a mode adds k·x²eˣ/(eˣ − 1)² to the heat capacity, k[x/(eˣ − 1) − ln(1 − e⁻ˣ)] to the entropy, and hν/2 + kT ln(1 − e⁻ˣ) to the free energy. These are averaged over the mesh, and given per atom. The mean square frequency is 24.15 THz², which corresponds to a Debye temperature of (h/k)·√(5⟨ν²⟩/3) = 304 K.

| T (K) | Free energy (meV) | Energy (meV) | Entropy (k) | Cv (k) | Cv (J/(g K)) |
| --- | --- | --- | --- | --- | --- |
| 0 | 24.70 | 24.70 | 0.0000 | 0.0000 | 0.0000 |
| 30 | 24.13 | 25.68 | 0.5980 | 0.8922 | 0.1006 |
| 40 | 23.49 | 26.58 | 0.8968 | 1.1910 | 0.1343 |
| 50 | 22.59 | 27.72 | 1.1902 | 1.4401 | 0.1623 |
| 75 | 19.28 | 31.34 | 1.8666 | 1.8928 | 0.2134 |
| 100 | 14.61 | 35.76 | 2.4546 | 2.1901 | 0.2469 |
| 125 | 8.76 | 40.71 | 2.9665 | 2.3928 | 0.2697 |
| 150 | 1.87 | 46.03 | 3.4160 | 2.5338 | 0.2856 |
| 200 | −14.53 | 57.36 | 4.1712 | 2.7064 | 0.3051 |
| 250 | −33.87 | 69.24 | 4.7862 | 2.8009 | 0.3157 |
| 300 | −55.63 | 81.44 | 5.3022 | 2.8570 | 0.3221 |
| 350 | −79.46 | 93.83 | 5.7455 | 2.8928 | 0.3261 |
| 400 | −105.07 | 106.35 | 6.1335 | 2.9167 | 0.3288 |
| 450 | −132.25 | 118.96 | 6.4780 | 2.9335 | 0.3307 |
| 500 | −160.84 | 131.62 | 6.7878 | 2.9458 | 0.3321 |
| 600 | −221.72 | 157.08 | 7.3264 | 2.9619 | 0.3339 |
| 700 | −286.88 | 182.65 | 7.7838 | 2.9718 | 0.3350 |
| 800 | −355.70 | 208.29 | 8.1811 | 2.9783 | 0.3357 |
| 900 | −427.74 | 233.98 | 8.5322 | 2.9828 | 0.3362 |
| 1000 | −502.64 | 259.70 | 8.8466 | 2.9860 | 0.3366 |

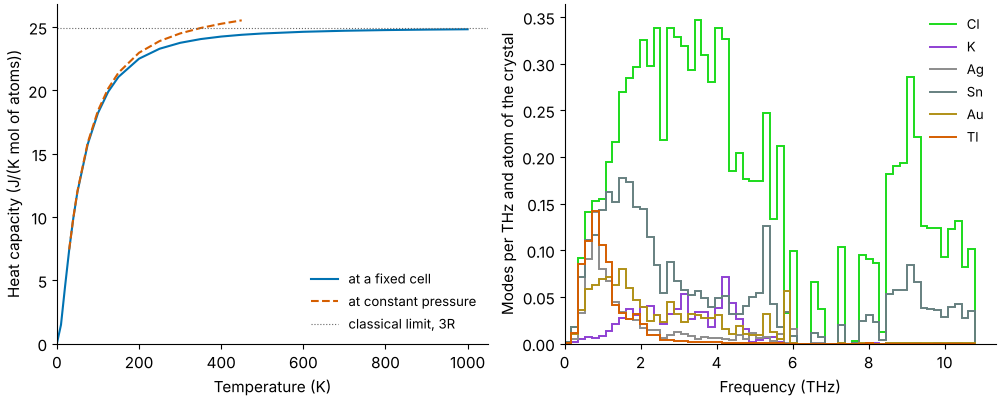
The lattice's heat capacity in S2 (left), and the density of the phonons from which it comes, divided among the elements by their shares of each mode's kinetic energy (right). The curve at constant pressure ends before the strain from warming passes 1.7% in the mean or 3% in one direction.

#### Stiffness

The cell was strained by ±0.6% in each of the six Voigt directions, with shears as engineering strains, and its atoms were relaxed each time. x, y and z are the Cartesian axes in which the conventional cell's unit vectors are a = (1.000, 0.000, 0.000), b = (−0.173, 0.985, 0.000), c = (−0.024, −0.293, 0.956). Stresses are in GPa, and positive in tension.

| Strain | xx | yy | zz | yz | xz | xy | Energy (meV/atom) | Largest shift (Å) |
| --- | --- | --- | --- | --- | --- | --- | --- | --- |
| +xx | 0.133 | 0.059 | 0.054 | 0.006 | 0.000 | 0.002 | 0.073 | 0.029 |
| −xx | −0.140 | −0.066 | −0.059 | −0.005 | −0.001 | −0.001 | 0.076 | 0.029 |
| +yy | 0.060 | 0.117 | 0.053 | 0.003 | −0.001 | −0.004 | 0.063 | 0.059 |
| −yy | −0.065 | −0.121 | −0.057 | −0.002 | 0.001 | 0.004 | 0.066 | 0.059 |
| +zz | 0.054 | 0.053 | 0.108 | −0.007 | 0.002 | −0.004 | 0.061 | 0.044 |
| −zz | −0.059 | −0.057 | −0.114 | 0.007 | −0.002 | 0.003 | 0.064 | 0.044 |
| +yz | 0.005 | 0.002 | −0.008 | 0.035 | −0.002 | 0.003 | 0.021 | 0.034 |
| −yz | −0.006 | −0.003 | 0.007 | −0.036 | 0.002 | −0.003 | 0.022 | 0.032 |
| +xz | −0.001 | −0.001 | 0.001 | −0.002 | 0.032 | 0.004 | 0.020 | 0.019 |
| −xz | −0.001 | 0.000 | −0.003 | 0.002 | −0.032 | −0.004 | 0.017 | 0.018 |
| +xy | 0.000 | −0.005 | −0.005 | 0.003 | 0.004 | 0.044 | 0.026 | 0.025 |
| −xy | −0.002 | 0.003 | 0.003 | −0.002 | −0.004 | −0.044 | 0.026 | 0.026 |

Each column of the stiffness is the difference between two such stresses over 0.012. So C₁₁ = (0.133 − (−0.140))/0.012 = 22.8 GPa. Making the matrix symmetric and giving it the relaxed structure's symmetry changes no entry by more than 0.1 GPa.

| C (GPa) | xx | yy | zz | yz | xz | xy |
| --- | --- | --- | --- | --- | --- | --- |
| xx | 22.8 | 10.4 | 9.4 | 0.9 | 0.1 | 0.2 |
| yy | 10.4 | 19.8 | 9.2 | 0.4 | −0.1 | −0.7 |
| zz | 9.4 | 9.2 | 18.5 | −1.2 | 0.3 | −0.6 |
| yz | 0.9 | 0.4 | −1.2 | 5.9 | −0.4 | 0.4 |
| xz | 0.1 | −0.1 | 0.3 | −0.4 | 5.3 | 0.7 |
| xy | 0.2 | −0.7 | −0.6 | 0.4 | 0.7 | 7.3 |

Its least eigenvalue is 4.8 GPa, so it resists every strain. Its inverse is the compliance S, and one over the sum of S's upper left nine entries is the static bulk modulus under even pressure, 13.1 GPa.

#### Grüneisen parameters

The force constants were calculated again in each of the twelve strained cells. A mode with eigenvector e and angular frequency ω then has γᵢ = −⟨e|∂D/∂εᵢ|e⟩/(2ω²) = −∂ln ω/∂εᵢ, where D is the dynamical matrix, and its volume parameter is the mean of γ along x, y and z. The optical modes at Γ are these. Modes within 0.005 THz share their mean. No separate long-range electric term is added to the phonons, so the splitting of longitudinal from transverse optical modes is missing at Γ and rough near it.

| Mode | THz | Mostly | γ xx | γ yy | γ zz | γ volume |
| --- | --- | --- | --- | --- | --- | --- |
| 4 | 0.42 | Tl 42% | −1.63 | −0.44 | 4.16 | 0.70 |
| 5 | 0.56 | Cl 36% | 0.17 | −3.60 | 3.36 | −0.02 |
| 6 | 0.63 | Tl 41% | 3.47 | −0.70 | 0.32 | 1.03 |
| 7 | 0.68 | Ag 40% | −11.89 | 1.52 | 4.77 | −1.87 |
| 8 | 0.72 | Tl 27% | 2.46 | −2.15 | 1.31 | 0.54 |
| 9 | 0.75 | Ag 38% | −0.62 | 1.28 | −0.37 | 0.10 |
| 10 | 0.79 | Cl 35% | 1.54 | −0.38 | 1.08 | 0.75 |
| 11 | 0.82 | Ag 37% | −3.08 | 1.18 | 0.18 | −0.57 |
| 12 | 0.85 | Tl 32% | 0.95 | 0.56 | 0.76 | 0.76 |
| 13 | 0.93 | Tl 41% | 2.01 | 0.57 | 0.54 | 1.04 |
| 14 | 0.96 | Cl 32% | −1.62 | 0.71 | 0.76 | −0.05 |
| 15 | 0.99 | Sn 28% | 1.96 | 1.35 | 1.87 | 1.73 |
| 16 | 1.00 | Tl 35% | 1.21 | 1.58 | 1.93 | 1.57 |
| 17 | 1.07 | Sn 37% | −1.51 | 1.25 | 1.64 | 0.46 |
| 18 | 1.10 | Ag 25% | 0.34 | 0.99 | 1.50 | 0.94 |
| 19 | 1.14 | Cl 31% | −0.32 | 0.74 | 1.05 | 0.49 |
| 20 | 1.18 | Cl 36% | 1.14 | 1.15 | 1.65 | 1.31 |
| 21 | 1.22 | Cl 31% | 0.69 | 1.13 | 1.38 | 1.07 |
| 22 | 1.24 | Cl 45% | 0.58 | 1.28 | 3.00 | 1.62 |
| 23 | 1.28 | Cl 39% | 0.41 | 1.04 | 1.95 | 1.14 |
| 24 | 1.31 | Cl 46% | 1.19 | 0.68 | 2.04 | 1.30 |
| 25 | 1.40 | Cl 39% | 2.31 | 1.53 | 1.57 | 1.80 |
| 26 | 1.41 | Cl 40% | 1.33 | 1.15 | 2.24 | 1.57 |
| 27 | 1.43 | Cl 49% | 1.78 | 1.19 | 1.36 | 1.44 |
| 28 | 1.48 | Cl 36% | 1.75 | 0.84 | 1.92 | 1.50 |
| 29 | 1.52 | Cl 43% | 0.93 | 1.40 | 1.31 | 1.21 |
| 30 | 1.59 | Cl 44% | 1.70 | 1.49 | 0.86 | 1.35 |
| 31 | 1.60 | Cl 45% | 1.59 | 1.62 | 1.44 | 1.55 |
| 32 | 1.62 | Cl 48% | 1.17 | 0.84 | 1.07 | 1.02 |
| 33 | 1.63 | Cl 61% | 2.52 | 1.86 | 2.68 | 2.36 |
| 34 | 1.69 | Cl 48% | 2.21 | 2.14 | 1.67 | 2.01 |
| 35 | 1.75 | Cl 38% | 0.69 | 1.31 | 1.42 | 1.14 |
| 36 | 1.78 | Cl 44% | 1.16 | 1.68 | 1.18 | 1.34 |
| 37 | 1.81 | Cl 42% | 1.57 | 1.19 | 0.96 | 1.24 |
| 38 | 1.84 | Cl 48% | 1.41 | 1.51 | 2.40 | 1.77 |
| 39 | 1.91 | Cl 54% | 1.56 | 0.58 | 1.62 | 1.26 |
| 40 | 1.96 | Cl 48% | 1.43 | 0.95 | 1.33 | 1.24 |
| 41 | 2.00 | Cl 60% | 2.67 | 1.81 | 1.75 | 2.08 |
| 42 | 2.01 | Cl 55% | 1.44 | 1.71 | 1.59 | 1.58 |
| 43 | 2.06 | Cl 51% | 0.95 | 0.69 | 0.92 | 0.85 |
| 44 | 2.09 | Cl 46% | 1.52 | 0.98 | 1.19 | 1.23 |
| 45 | 2.15 | Cl 46% | 1.54 | 0.80 | 1.57 | 1.30 |
| 46 | 2.17 | Cl 61% | 1.54 | 1.28 | 1.41 | 1.41 |
| 47 | 2.18 | Cl 71% | 1.54 | 1.28 | 1.41 | 1.41 |
| 48 | 2.21 | Cl 61% | 1.66 | 1.04 | 1.34 | 1.35 |
| 49 | 2.26 | Cl 62% | 1.51 | 1.53 | 1.50 | 1.51 |
| 50 | 2.33 | Cl 77% | 1.98 | 1.54 | 1.47 | 1.66 |
| 51 | 2.39 | Cl 66% | 1.59 | 1.01 | 1.25 | 1.28 |
| 52 | 2.39 | Cl 62% | 0.99 | 0.24 | 0.97 | 0.73 |
| 53 | 2.44 | Cl 64% | 1.44 | 1.56 | 1.42 | 1.48 |
| 54 | 2.48 | Cl 75% | 1.29 | 1.46 | 1.42 | 1.39 |
| 55 | 2.62 | Cl 73% | 0.90 | 0.95 | 0.91 | 0.92 |
| 56 | 2.66 | Cl 68% | 0.90 | 1.16 | 0.54 | 0.87 |
| 57 | 2.70 | Cl 59% | 0.38 | 1.27 | 0.60 | 0.75 |
| 58 | 2.74 | Cl 60% | 1.30 | 0.89 | 0.75 | 0.98 |
| 59 | 2.77 | Cl 55% | 1.34 | 1.19 | 0.93 | 1.16 |
| 60 | 2.82 | Cl 69% | 1.35 | 0.94 | 0.65 | 0.98 |
| 61 | 2.87 | Cl 71% | 1.13 | 1.21 | 0.70 | 1.01 |
| 62 | 2.94 | Cl 61% | 1.08 | 1.48 | 1.09 | 1.22 |
| 63 | 2.97 | Cl 68% | 0.45 | 1.17 | 0.34 | 0.65 |
| 64 | 3.05 | Cl 73% | 1.93 | 1.71 | 1.09 | 1.58 |
| 65 | 3.08 | Cl 74% | 1.10 | 1.61 | 0.37 | 1.03 |
| 66 | 3.11 | Cl 75% | 1.11 | 1.08 | 0.51 | 0.90 |
| 67 | 3.18 | Cl 72% | 0.67 | 1.21 | 1.03 | 0.97 |
| 68 | 3.19 | Cl 52% | 1.32 | 1.21 | 0.66 | 1.06 |
| 69 | 3.29 | Cl 65% | 1.23 | 1.41 | 1.30 | 1.31 |
| 70 | 3.31 | Cl 68% | 1.04 | 1.23 | 0.70 | 0.99 |
| 71 | 3.32 | Cl 77% | 0.90 | 0.88 | 0.61 | 0.80 |
| 72 | 3.38 | Cl 70% | 0.66 | 0.57 | 0.55 | 0.59 |
| 73 | 3.45 | Cl 79% | 0.69 | 1.10 | 0.81 | 0.87 |
| 74 | 3.54 | Cl 69% | 0.90 | 1.05 | 0.90 | 0.95 |
| 75 | 3.56 | Cl 77% | 0.71 | 0.54 | 0.70 | 0.65 |
| 76 | 3.59 | Cl 79% | 1.38 | 0.70 | 0.53 | 0.87 |
| 77 | 3.64 | Cl 66% | 1.38 | 0.77 | 0.65 | 0.93 |
| 78 | 3.75 | Cl 80% | 0.89 | 0.80 | 0.70 | 0.80 |
| 79 | 3.75 | Cl 78% | 0.89 | 0.80 | 0.70 | 0.80 |
| 80 | 3.78 | Cl 56% | 1.32 | 0.62 | 0.63 | 0.86 |
| 81 | 3.89 | Cl 79% | 0.82 | 0.68 | 0.79 | 0.76 |
| 82 | 3.91 | Cl 74% | 0.48 | 0.65 | 0.50 | 0.54 |
| 83 | 3.99 | Cl 77% | 0.88 | 0.71 | 1.03 | 0.87 |
| 84 | 4.02 | Cl 72% | 0.98 | 0.78 | 0.78 | 0.84 |
| 85 | 4.07 | Cl 73% | 1.05 | 1.04 | 0.46 | 0.85 |
| 86 | 4.15 | Cl 82% | 1.00 | 0.74 | 0.82 | 0.85 |
| 87 | 4.16 | Cl 56% | 1.69 | 1.70 | 0.69 | 1.36 |
| 88 | 4.19 | Cl 73% | 1.24 | 0.94 | 0.55 | 0.91 |
| 89 | 4.23 | Cl 67% | 1.13 | 1.17 | 0.79 | 1.03 |
| 90 | 4.28 | Cl 63% | 1.54 | 1.21 | 0.66 | 1.14 |
| 91 | 4.37 | Cl 76% | 1.27 | 1.04 | 0.65 | 0.99 |
| 92 | 4.50 | Cl 64% | 1.52 | 1.07 | 0.89 | 1.16 |
| 93 | 4.57 | Cl 74% | 1.15 | 0.65 | 0.94 | 0.91 |
| 94 | 4.61 | Cl 73% | 1.23 | 0.72 | 0.63 | 0.86 |
| 95 | 4.74 | Cl 76% | 2.18 | 3.05 | 1.62 | 2.28 |
| 96 | 4.78 | Cl 68% | 0.77 | 1.06 | 0.21 | 0.68 |
| 97 | 4.90 | Cl 71% | 0.47 | 1.01 | −0.06 | 0.48 |
| 98 | 4.96 | Cl 71% | 0.34 | 0.99 | −0.11 | 0.40 |
| 99 | 5.08 | Cl 70% | 0.29 | 0.39 | 0.57 | 0.42 |
| 100 | 5.13 | Cl 72% | 1.26 | 0.45 | 0.45 | 0.72 |
| 101 | 5.27 | Cl 63% | 0.24 | 0.46 | 0.61 | 0.44 |
| 102 | 5.32 | Cl 48% | 0.41 | 0.41 | 0.36 | 0.39 |
| 103 | 5.34 | Cl 70% | 1.13 | 1.34 | 0.53 | 1.00 |
| 104 | 5.37 | Cl 48% | 0.27 | 0.17 | 0.33 | 0.25 |
| 105 | 5.42 | Cl 76% | 0.80 | 0.78 | 0.43 | 0.67 |
| 106 | 5.64 | Cl 82% | 0.92 | 0.58 | 0.90 | 0.80 |
| 107 | 5.67 | Cl 93% | 0.59 | 0.52 | 0.61 | 0.57 |
| 108 | 5.86 | Au 48% | 0.35 | 0.37 | 0.35 | 0.35 |
| 109 | 6.02 | Cl 82% | 1.08 | 0.95 | 0.77 | 0.94 |
| 110 | 6.54 | Cl 85% | −0.74 | −0.34 | −0.04 | −0.37 |
| 111 | 7.29 | Cl 84% | 0.22 | −0.68 | −0.07 | −0.18 |
| 112 | 7.74 | Cl 80% | −0.30 | −0.35 | −0.02 | −0.22 |
| 113 | 8.01 | Cl 74% | 0.25 | 0.53 | 0.41 | 0.39 |
| 114 | 8.25 | Cl 79% | −0.13 | 0.31 | −0.12 | 0.02 |
| 115 | 8.55 | Cl 76% | 0.02 | 0.22 | −0.05 | 0.06 |
| 116 | 8.62 | Cl 77% | −0.11 | 0.09 | −0.12 | −0.05 |
| 117 | 8.66 | Cl 77% | 0.02 | 0.10 | 0.13 | 0.08 |
| 118 | 8.76 | Cl 76% | −0.15 | −0.08 | −0.08 | −0.10 |
| 119 | 8.83 | Cl 77% | 0.17 | 0.02 | −0.02 | 0.06 |
| 120 | 8.93 | Cl 77% | −0.13 | 0.22 | 0.13 | 0.07 |
| 121 | 9.03 | Cl 78% | 0.36 | 0.21 | 0.28 | 0.28 |
| 122 | 9.06 | Cl 76% | 0.16 | 0.18 | 0.01 | 0.11 |
| 123 | 9.15 | Cl 77% | 0.28 | 0.05 | 0.04 | 0.12 |
| 124 | 9.21 | Cl 77% | 0.05 | 0.13 | 0.08 | 0.09 |
| 125 | 9.24 | Cl 77% | 0.42 | 0.31 | 0.14 | 0.29 |
| 126 | 9.33 | Cl 77% | 0.33 | 0.28 | 0.18 | 0.27 |
| 127 | 9.46 | Cl 77% | 0.29 | 0.29 | 0.30 | 0.29 |
| 128 | 9.56 | Cl 76% | 0.30 | 0.24 | 0.01 | 0.18 |
| 129 | 9.70 | Cl 76% | 0.42 | 0.42 | 0.23 | 0.36 |
| 130 | 9.87 | Cl 79% | 0.04 | 0.46 | 0.23 | 0.25 |
| 131 | 10.12 | Cl 76% | 0.29 | 0.13 | 0.18 | 0.20 |
| 132 | 10.23 | Cl 74% | 0.56 | 0.24 | 0.15 | 0.32 |
| 133 | 10.27 | Cl 76% | 0.21 | 0.07 | 0.18 | 0.15 |
| 134 | 10.54 | Cl 75% | 1.73 | 1.45 | 0.46 | 1.21 |
| 135 | 10.71 | Cl 74% | 1.72 | 1.31 | 0.39 | 1.14 |

Over the whole mesh, with the branches numbered by frequency at each wave vector:

| Branch | Range (THz) | Mean γ | Its standard deviation | Heat capacity at 300 K (k) | Mostly |
| --- | --- | --- | --- | --- | --- |
| 1 | 0.09 to 0.45 | 0.98 | 1.00 | 0.989 | Cl 27% |
| 2 | 0.13 to 0.52 | 0.75 | 0.93 | 1.000 | Cl 28% |
| 3 | 0.20 to 0.58 | 1.14 | 1.19 | 0.999 | Cl 30% |
| 4 | 0.43 to 0.61 | 0.79 | 0.85 | 0.999 | Cl 29% |
| 5 | 0.52 to 0.65 | 0.71 | 0.88 | 0.999 | Cl 28% |
| 6 | 0.55 to 0.69 | 0.77 | 0.92 | 0.999 | Cl 26% |
| 7 | 0.65 to 0.73 | 0.10 | 1.01 | 0.999 | Cl 26% |
| 8 | 0.68 to 0.78 | 0.04 | 0.84 | 0.999 | Cl 25% |
| 9 | 0.73 to 0.81 | 0.41 | 0.70 | 0.999 | Tl 26% |
| 10 | 0.77 to 0.83 | 0.43 | 0.66 | 0.999 | Ag 26% |
| 11 | 0.79 to 0.87 | 0.47 | 0.62 | 0.999 | Ag 28% |
| 12 | 0.84 to 0.90 | 0.71 | 0.45 | 0.998 | Cl 27% |
| 13 | 0.87 to 0.94 | 0.93 | 0.49 | 0.998 | Cl 26% |
| 14 | 0.90 to 0.97 | 0.99 | 0.42 | 0.998 | Cl 27% |
| 15 | 0.96 to 1.03 | 0.88 | 0.37 | 0.998 | Cl 27% |
| 16 | 0.99 to 1.07 | 1.01 | 0.42 | 0.998 | Cl 28% |
| 17 | 1.03 to 1.10 | 1.06 | 0.31 | 0.998 | Sn 29% |
| 18 | 1.07 to 1.13 | 0.86 | 0.51 | 0.997 | Cl 31% |
| 19 | 1.10 to 1.17 | 1.06 | 0.49 | 0.997 | Cl 32% |
| 20 | 1.14 to 1.21 | 1.16 | 0.43 | 0.997 | Cl 32% |
| 21 | 1.17 to 1.24 | 1.39 | 0.38 | 0.997 | Cl 33% |
| 22 | 1.20 to 1.28 | 1.42 | 0.31 | 0.997 | Cl 36% |
| 23 | 1.26 to 1.32 | 1.31 | 0.32 | 0.996 | Cl 36% |
| 24 | 1.29 to 1.37 | 1.31 | 0.33 | 0.996 | Cl 42% |
| 25 | 1.35 to 1.41 | 1.23 | 0.30 | 0.996 | Cl 42% |
| 26 | 1.37 to 1.46 | 1.39 | 0.27 | 0.996 | Cl 41% |
| 27 | 1.42 to 1.49 | 1.35 | 0.26 | 0.996 | Cl 39% |
| 28 | 1.45 to 1.51 | 1.45 | 0.26 | 0.995 | Cl 42% |
| 29 | 1.49 to 1.56 | 1.51 | 0.26 | 0.995 | Cl 43% |
| 30 | 1.53 to 1.59 | 1.48 | 0.21 | 0.995 | Cl 45% |
| 31 | 1.57 to 1.62 | 1.49 | 0.29 | 0.995 | Cl 46% |
| 32 | 1.60 to 1.66 | 1.55 | 0.32 | 0.994 | Cl 47% |
| 33 | 1.64 to 1.70 | 1.55 | 0.35 | 0.994 | Cl 49% |
| 34 | 1.68 to 1.73 | 1.45 | 0.30 | 0.994 | Cl 45% |
| 35 | 1.71 to 1.77 | 1.44 | 0.23 | 0.994 | Cl 46% |
| 36 | 1.75 to 1.81 | 1.37 | 0.23 | 0.993 | Cl 46% |
| 37 | 1.79 to 1.84 | 1.37 | 0.21 | 0.993 | Cl 48% |
| 38 | 1.83 to 1.88 | 1.33 | 0.21 | 0.993 | Cl 48% |
| 39 | 1.86 to 1.93 | 1.38 | 0.15 | 0.992 | Cl 51% |
| 40 | 1.89 to 1.96 | 1.50 | 0.18 | 0.992 | Cl 53% |
| 41 | 1.92 to 2.00 | 1.62 | 0.21 | 0.992 | Cl 56% |
| 42 | 1.98 to 2.04 | 1.42 | 0.21 | 0.991 | Cl 54% |
| 43 | 2.00 to 2.08 | 1.39 | 0.17 | 0.991 | Cl 56% |
| 44 | 2.03 to 2.12 | 1.32 | 0.16 | 0.991 | Cl 53% |
| 45 | 2.08 to 2.15 | 1.26 | 0.23 | 0.991 | Cl 57% |
| 46 | 2.12 to 2.20 | 1.37 | 0.23 | 0.990 | Cl 58% |
| 47 | 2.18 to 2.24 | 1.36 | 0.17 | 0.990 | Cl 57% |
| 48 | 2.21 to 2.28 | 1.40 | 0.15 | 0.989 | Cl 59% |
| 49 | 2.25 to 2.32 | 1.34 | 0.15 | 0.989 | Cl 61% |
| 50 | 2.30 to 2.37 | 1.31 | 0.20 | 0.988 | Cl 64% |
| 51 | 2.35 to 2.42 | 1.25 | 0.17 | 0.988 | Cl 63% |
| 52 | 2.40 to 2.46 | 1.23 | 0.14 | 0.988 | Cl 68% |
| 53 | 2.44 to 2.52 | 1.28 | 0.14 | 0.987 | Cl 70% |
| 54 | 2.48 to 2.55 | 1.31 | 0.12 | 0.987 | Cl 65% |
| 55 | 2.53 to 2.62 | 1.18 | 0.12 | 0.986 | Cl 69% |
| 56 | 2.61 to 2.69 | 1.00 | 0.12 | 0.985 | Cl 67% |
| 57 | 2.67 to 2.74 | 0.98 | 0.13 | 0.985 | Cl 67% |
| 58 | 2.70 to 2.79 | 1.05 | 0.10 | 0.984 | Cl 65% |
| 59 | 2.74 to 2.83 | 1.02 | 0.10 | 0.984 | Cl 65% |
| 60 | 2.79 to 2.86 | 0.97 | 0.13 | 0.983 | Cl 65% |
| 61 | 2.84 to 2.91 | 1.03 | 0.10 | 0.983 | Cl 68% |
| 62 | 2.89 to 2.95 | 1.08 | 0.13 | 0.982 | Cl 68% |
| 63 | 2.95 to 3.01 | 1.06 | 0.22 | 0.981 | Cl 69% |
| 64 | 2.97 to 3.06 | 1.17 | 0.23 | 0.981 | Cl 68% |
| 65 | 3.01 to 3.10 | 1.05 | 0.15 | 0.980 | Cl 70% |
| 66 | 3.08 to 3.14 | 1.18 | 0.16 | 0.980 | Cl 74% |
| 67 | 3.15 to 3.20 | 1.06 | 0.12 | 0.979 | Cl 64% |
| 68 | 3.18 to 3.24 | 1.18 | 0.14 | 0.978 | Cl 67% |
| 69 | 3.23 to 3.29 | 1.17 | 0.17 | 0.978 | Cl 69% |
| 70 | 3.27 to 3.34 | 0.80 | 0.12 | 0.977 | Cl 71% |
| 71 | 3.32 to 3.39 | 0.78 | 0.14 | 0.976 | Cl 73% |
| 72 | 3.37 to 3.45 | 0.64 | 0.16 | 0.975 | Cl 73% |
| 73 | 3.45 to 3.51 | 0.76 | 0.12 | 0.975 | Cl 76% |
| 74 | 3.49 to 3.55 | 0.86 | 0.13 | 0.974 | Cl 72% |
| 75 | 3.53 to 3.60 | 0.85 | 0.11 | 0.973 | Cl 72% |
| 76 | 3.56 to 3.66 | 0.91 | 0.10 | 0.973 | Cl 71% |
| 77 | 3.62 to 3.70 | 0.88 | 0.13 | 0.972 | Cl 72% |
| 78 | 3.68 to 3.75 | 0.89 | 0.12 | 0.971 | Cl 74% |
| 79 | 3.74 to 3.80 | 0.87 | 0.12 | 0.970 | Cl 71% |
| 80 | 3.78 to 3.89 | 0.81 | 0.13 | 0.969 | Cl 76% |
| 81 | 3.86 to 3.93 | 0.77 | 0.09 | 0.968 | Cl 77% |
| 82 | 3.90 to 3.99 | 0.74 | 0.09 | 0.967 | Cl 72% |
| 83 | 3.95 to 4.03 | 0.79 | 0.08 | 0.967 | Cl 72% |
| 84 | 3.99 to 4.07 | 0.88 | 0.11 | 0.966 | Cl 73% |
| 85 | 4.05 to 4.13 | 0.78 | 0.14 | 0.965 | Cl 74% |
| 86 | 4.10 to 4.17 | 0.98 | 0.19 | 0.964 | Cl 71% |
| 87 | 4.15 to 4.21 | 0.97 | 0.15 | 0.964 | Cl 72% |
| 88 | 4.19 to 4.27 | 1.03 | 0.13 | 0.963 | Cl 70% |
| 89 | 4.23 to 4.31 | 1.10 | 0.16 | 0.962 | Cl 70% |
| 90 | 4.28 to 4.37 | 1.14 | 0.29 | 0.961 | Cl 68% |
| 91 | 4.34 to 4.43 | 1.28 | 0.21 | 0.960 | Cl 66% |
| 92 | 4.47 to 4.54 | 1.07 | 0.11 | 0.958 | Cl 66% |
| 93 | 4.55 to 4.60 | 0.92 | 0.06 | 0.957 | Cl 71% |
| 94 | 4.58 to 4.66 | 0.98 | 0.10 | 0.956 | Cl 71% |
| 95 | 4.71 to 4.77 | 0.72 | 0.41 | 0.953 | Cl 70% |
| 96 | 4.76 to 4.83 | 2.09 | 0.39 | 0.953 | Cl 73% |
| 97 | 4.89 to 4.93 | 0.53 | 0.04 | 0.950 | Cl 72% |
| 98 | 4.96 to 5.01 | 0.46 | 0.03 | 0.949 | Cl 69% |
| 99 | 5.08 to 5.14 | 0.56 | 0.15 | 0.946 | Cl 70% |
| 100 | 5.13 to 5.20 | 0.58 | 0.13 | 0.945 | Cl 71% |
| 101 | 5.23 to 5.27 | 0.47 | 0.05 | 0.943 | Cl 53% |
| 102 | 5.27 to 5.32 | 0.48 | 0.08 | 0.942 | Cl 61% |
| 103 | 5.34 to 5.39 | 0.60 | 0.16 | 0.941 | Cl 64% |
| 104 | 5.37 to 5.43 | 0.45 | 0.13 | 0.940 | Cl 62% |
| 105 | 5.42 to 5.48 | 0.75 | 0.14 | 0.939 | Cl 70% |
| 106 | 5.60 to 5.65 | 0.81 | 0.03 | 0.935 | Cl 81% |
| 107 | 5.67 to 5.72 | 0.61 | 0.03 | 0.934 | Cl 90% |
| 108 | 5.86 to 5.87 | 0.37 | 0.01 | 0.930 | Au 46% |
| 109 | 6.02 to 6.11 | 0.95 | 0.03 | 0.925 | Cl 80% |
| 110 | 6.54 to 6.73 | −0.41 | 0.05 | 0.911 | Cl 84% |
| 111 | 7.25 to 7.33 | −0.09 | 0.07 | 0.894 | Cl 84% |
| 112 | 7.74 to 7.84 | −0.22 | 0.04 | 0.880 | Cl 80% |
| 113 | 8.00 to 8.11 | 0.40 | 0.03 | 0.873 | Cl 74% |
| 114 | 8.20 to 8.36 | 0.05 | 0.03 | 0.867 | Cl 79% |
| 115 | 8.54 to 8.60 | −0.01 | 0.08 | 0.857 | Cl 77% |
| 116 | 8.61 to 8.66 | −0.08 | 0.07 | 0.855 | Cl 78% |
| 117 | 8.64 to 8.76 | 0.10 | 0.08 | 0.853 | Cl 77% |
| 118 | 8.75 to 8.83 | 0.05 | 0.07 | 0.850 | Cl 76% |
| 119 | 8.83 to 8.91 | 0.02 | 0.04 | 0.848 | Cl 77% |
| 120 | 8.93 to 9.01 | 0.10 | 0.05 | 0.845 | Cl 77% |
| 121 | 9.01 to 9.07 | 0.13 | 0.08 | 0.843 | Cl 77% |
| 122 | 9.06 to 9.14 | 0.20 | 0.07 | 0.841 | Cl 77% |
| 123 | 9.13 to 9.19 | 0.17 | 0.06 | 0.839 | Cl 77% |
| 124 | 9.19 to 9.26 | 0.18 | 0.05 | 0.837 | Cl 77% |
| 125 | 9.24 to 9.33 | 0.23 | 0.08 | 0.835 | Cl 77% |
| 126 | 9.32 to 9.49 | 0.36 | 0.07 | 0.832 | Cl 76% |
| 127 | 9.47 to 9.62 | 0.23 | 0.05 | 0.827 | Cl 77% |
| 128 | 9.57 to 9.75 | 0.34 | 0.07 | 0.823 | Cl 76% |
| 129 | 9.71 to 9.89 | 0.26 | 0.06 | 0.818 | Cl 77% |
| 130 | 9.85 to 10.07 | 0.31 | 0.08 | 0.813 | Cl 76% |
| 131 | 10.01 to 10.21 | 0.29 | 0.07 | 0.808 | Cl 76% |
| 132 | 10.22 to 10.31 | 0.32 | 0.07 | 0.803 | Cl 75% |
| 133 | 10.27 to 10.43 | 0.26 | 0.11 | 0.800 | Cl 75% |
| 134 | 10.53 to 10.66 | 2.09 | 0.38 | 0.791 | Cl 75% |
| 135 | 10.70 to 10.80 | 0.90 | 0.13 | 0.786 | Cl 74% |

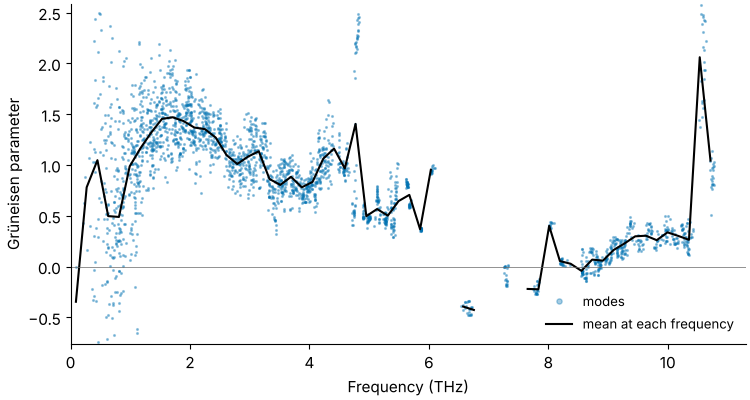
The volume Grüneisen parameters of 2,500 modes of S2 picked at random from the mesh, of which 22 lie outside the plot. A positive one softens as the crystal swells. Modes with a negative one hold 5.9% of the heat capacity at 300 K.

#### Expansion to first order

Warming at a fixed cell builds up a thermal pressure, positive in compression, whose slope with temperature is Σ c·γᵢ/V over the modes, where c is a mode's heat capacity. Letting the cell yield turns that into α = S·Σ c·γ/V. At 300 K, Cv = 2.8570 k per atom and V = 28.958 Å³ per atom, so Cv/V = 1.3622 MPa/K.

| Direction | γ, weighted by heat capacity | Thermal pressure's slope (MPa/K) | α (10⁻⁶/K) |
| --- | --- | --- | --- |
| xx | 0.860 | 1.171 | 23.76 |
| yy | 0.872 | 1.188 | 30.15 |
| zz | 0.938 | 1.278 | 39.04 |
| yz | −0.236 | −0.321 | −54.86 |
| xz | −0.159 | −0.217 | −45.55 |
| xy | −0.101 | −0.138 | −6.02 |

The first three add up to a volume coefficient of 92.9×10⁻⁶/K, and the shears are engineering strains. The tensor's principal values are −4.8, 29.4, 68.3×10⁻⁶/K. Zero-point motion alone swells the static cell by 0.67% in volume. The heat capacity at constant pressure adds T·V·α·C·α, which is 0.0893 k per atom at 300 K.

| T (K) | γ = αBV/Cv | α along a (10⁻⁶/K) | along b | along c | α volume | Volume over the static one (%) | Cp (J/(K mol of atoms)) |
| --- | --- | --- | --- | --- | --- | --- | --- |
| 30 | 1.107 | 1.72 | 7.80 | 35.09 | 36.08 | 0.716 | 7.437 |
| 40 | 1.103 | 5.58 | 11.96 | 40.51 | 47.98 | 0.758 | 9.939 |
| 50 | 1.086 | 8.84 | 15.44 | 44.09 | 57.11 | 0.811 | 12.031 |
| 75 | 1.035 | 14.35 | 21.30 | 49.05 | 71.52 | 0.974 | 15.858 |
| 100 | 0.991 | 17.52 | 24.65 | 51.39 | 79.27 | 1.163 | 18.399 |
| 125 | 0.960 | 19.51 | 26.71 | 52.63 | 83.87 | 1.367 | 20.155 |
| 150 | 0.938 | 20.82 | 28.07 | 53.35 | 86.80 | 1.581 | 21.398 |
| 200 | 0.912 | 22.40 | 29.66 | 54.10 | 90.17 | 2.024 | 22.972 |
| 250 | 0.899 | 23.25 | 30.50 | 54.46 | 91.92 | 2.480 | 23.895 |
| 300 | 0.891 | 23.75 | 31.00 | 54.65 | 92.94 | 2.942 | 24.497 |
| 350 | 0.886 | 24.07 | 31.31 | 54.77 | 93.58 | 3.409 | 24.928 |
| 400 | 0.883 | 24.28 | 31.52 | 54.85 | 94.00 | 3.878 | 25.260 |
| 450 | 0.880 | 24.43 | 31.67 | 54.90 | 94.30 | 4.349 | 25.532 |

Under 30 K the mesh is too coarse for the few modes that count. By 500 K the strain from warming has passed 1.7% in the mean or 3% in one direction, and a theory of first order gives no value.

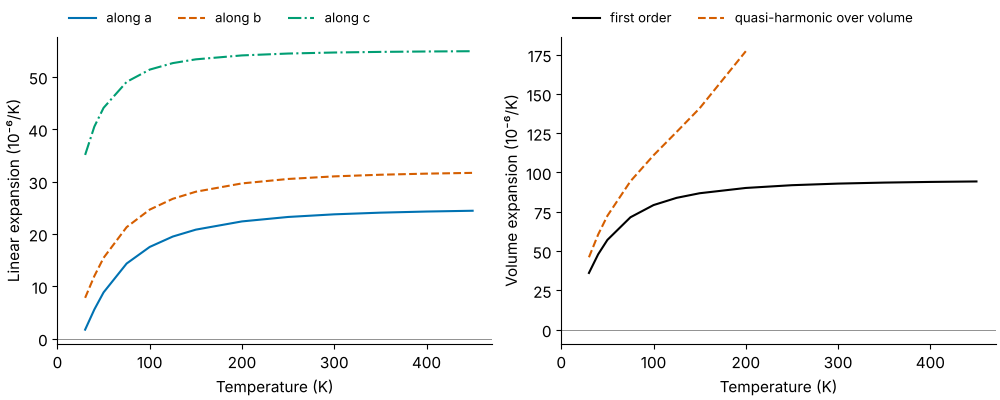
The coefficients of thermal expansion of S2, along the conventional cell's axes to first order (left) and of its volume (right). The first-order curves end before the strain from warming passes 1.7% in the mean or 3% in one direction. The quasi-harmonic curve ends where its least free energy leaves the volumes in the fit, or at 1,000 K.

#### The quasi-harmonic approximation over volume

At each of these volumes the cell's shape and the atoms were relaxed in the static potential, and the phonons were calculated again. Energies are in meV per atom, the static one being measured from the static minimum.

| Change (%) | Volume (Å³/atom) | Static energy | Static pressure (GPa) | Lowest mode (THz) | Mean (THz) | Phonons' free energy at 0 K | 300 K | 600 K | 900 K | In the fit |
| --- | --- | --- | --- | --- | --- | --- | --- | --- | --- | --- |
| −3.5 | 27.945 | 1.61 | 0.538 | 0.08 | 4.078 | 25.30 | −52.88 | −216.31 | −419.65 | no |
| −2.0 | 28.379 | 0.50 | 0.287 | 0.09 | 4.034 | 25.02 | −54.26 | −219.03 | −423.72 | yes |
| −1.0 | 28.669 | 0.12 | 0.137 | 0.09 | 4.008 | 24.86 | −54.84 | −220.16 | −425.41 | yes |
| 0.0 | 28.958 | 0.00 | 0.000 | 0.09 | 3.982 | 24.70 | −55.61 | −221.66 | −427.65 | yes |
| 1.0 | 29.248 | 0.11 | −0.124 | 0.08 | 3.956 | 24.54 | −56.31 | −223.03 | −429.70 | yes |
| 2.0 | 29.537 | 0.44 | −0.237 | 0.08 | 3.931 | 24.38 | −57.05 | −224.50 | −431.88 | yes |
| 3.5 | 29.972 | 1.29 | −0.387 | 0.03 | 3.895 | 24.16 | −58.36 | −227.08 | −435.75 | yes |
| 5.0 | 30.406 | 2.51 | −0.509 | 0.02i | 3.874 | 24.03 | −59.37 | −229.09 | −438.76 | no |
| 7.0 | 30.985 | 4.60 | −0.644 | 0.09i | 3.842 | 23.84 | −60.81 | −231.95 | −443.04 | no |
| 9.5 | 31.709 | 7.86 | −0.795 | 0.10i | 3.809 | 23.63 | −61.89 | −234.09 | −446.25 | no |

Modes that are imaginary or under 0.1 THz are left out of the sums, and take their entropy with them. So the fit uses the longest run of volumes round the static one in which a real lowest mode keeps a third of its frequency, the share that is left out changes by under 0.05%, the cell relaxed, and the results lie on smooth curves.

The static energy is fitted by a third-order Birch–Murnaghan curve, which gives the calculated pressures within 0.01 GPa, and the phonons' free energy by a parabola, which misses it at 300 K by at most 0.042 meV per atom. Their sum F is least at the equilibrium volume. There B = V·∂²F/∂V², α = (∂s/∂V)/B with s the entropy, and Cp = Cv + T·V·B·α².

| T (K) | Volume (Å³/atom) | B (GPa) | α volume (10⁻⁶/K) | The same to first order | Cp (J/(K mol of atoms)) |
| --- | --- | --- | --- | --- | --- |
| 0 | 29.1594 | 12.5 | 0.0 | 0.0 | 0.000 |
| 50 | 29.2119 | 11.9 | 72.5 | 57.1 | 12.106 |
| 75 | 29.2736 | 11.4 | 94.4 | 71.5 | 15.947 |
| 100 | 29.3489 | 10.8 | 110.9 | 79.3 | 18.515 |
| 125 | 29.4361 | 10.3 | 125.8 | 83.9 | 20.320 |
| 150 | 29.5340 | 9.7 | 140.9 | 86.8 | 21.640 |
| 200 | 29.7686 | 8.4 | 177.2 | 90.2 | 23.497 |

By 250 K the least free energy has left the volumes in the fit, and no value is given.

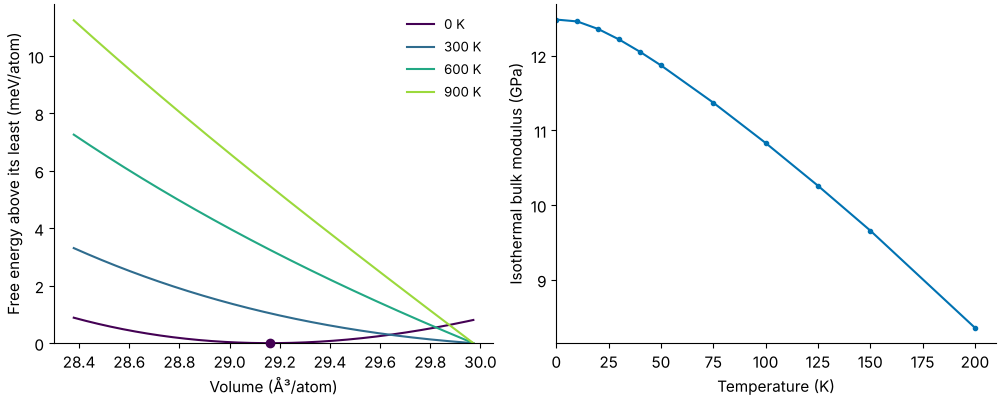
The fitted quasi-harmonic free energy of S2 against volume, each curve measured from its own lowest value, with a dot on each minimum that lies inside the range (left). The bulk modulus is the curvature at the minimum (right).

#### Error bars

The first-order calculation was repeated with a supercell of 630 atoms, a mesh of 6×6×4 and strains of ±1.0%. Its lowest mode is 0.08 THz. At 300 K the two runs give the following.

| Run | α along a (10⁻⁶/K) | along b | along c | α volume | γ = αBV/Cv | Static B (GPa) | Cp (J/(K mol of atoms)) | Entropy (J/(K mol of atoms)) |
| --- | --- | --- | --- | --- | --- | --- | --- | --- |
| Main | 23.75 | 31.00 | 54.65 | 92.94 | 0.89 | 13.06 | 24.50 | 44.09 |
| Repeated | 32.62 | 34.85 | 27.99 | 91.26 | 0.88 | 13.06 | 24.39 | 44.10 |

The route over volume ends at 200 K, so the two theories' difference there is carried to 300 K in proportion to the temperature.

| Value | Source | Arithmetic | Change |
| --- | --- | --- | --- |
| Volume expansion, first order (10⁻⁶/K) | supercell, mesh and strain | 91.26 − 92.94 | −1.68 |
| Volume expansion, first order (10⁻⁶/K) | the two theories | (177.17 − 90.17) × 300/200 | 130.50 |
| Grüneisen parameter, αBV/Cv | supercell, mesh and strain | 0.88 − 0.89 | −0.01 |
| Grüneisen parameter, αBV/Cv | the two theories | 130.50 × 0.0096, which is BV/Cv in 10⁶ K | 1.25 |
| Cp (J/(K mol of atoms)) | supercell, mesh and strain | 24.39 − 24.50 | −0.11 |
| Cp (J/(K mol of atoms)) | the expansion's bar | 2 × 130.51/102.56 × 0.74, which is Cp − Cv; 102.56 is the sum of the principal expansions without their signs | 1.88 |
| Vibrational entropy (J/(K mol of atoms)) | supercell, mesh and strain | 44.10 − 44.09 | 0.01 |
| Static bulk modulus (GPa) | supercell, mesh and strain | 13.06 − 13.06 | 0.00 |

A value's bar is the root of the sum of the squares of its changes, and at least one in the last place that is printed.

### The polymorph's values

| At 300 K | Value | Error bar | The bar covers |
| --- | --- | --- | --- |
| Volume expansion, first order (10⁻⁶/K) | 92.9 | ±130.5 | supercell, mesh and strain; the two theories |
| Grüneisen parameter, αBV/Cv | 0.89 | ±1.25 | supercell, mesh and strain; the two theories |
| Cp (J/(K mol of atoms)) | 24.50 | ±1.88 | supercell, mesh and strain; the expansion's bar |
| Vibrational entropy (J/(K mol of atoms)) | 44.09 | ±0.01 | supercell, mesh and strain |
| Static bulk modulus (GPa) | 13.1 | ±0.1 | supercell, mesh and strain |
| Cp (J/(g K)) | 0.332 | ±0.026 | supercell, mesh and strain; the expansion's bar |
| Debye temperature of the hot limit, from the mean square frequency (K) | 304 | not calculated | nothing |

The linear expansion of S2 at 300 K, to first order and in 10⁻⁶/K, is:

| Run | Along a | Along b | Along c | Least principal value | Middle | Greatest |
| --- | --- | --- | --- | --- | --- | --- |
| Main | 23.8 | 31.0 | 54.7 | −4.8 | 29.4 | 68.3 |
| Repeated with other settings | 32.6 | 34.8 | 28.0 | 10.0 | 30.3 | 51.0 |

As a test, six supercells were drawn from the harmonic phonons' own distribution of displacements, with zero-point motion. This is the rms force that the harmonic constants miss in them, as a share of the whole, at the first of 100, 300 and 600 K where it passes 40%. The test's supercell is smaller than the phonons', and has harmonic constants of its own. A large share need not shift an element's mean frequency much.

| T (K) | All atoms of S2 | Cl | K | Ag | Sn | Au | Tl |
| --- | --- | --- | --- | --- | --- | --- | --- |
| 100 | 25% | 26% | 31% | 61% | 21% | 19% | 34% |
| 300 | 46% | 49% | 52% | 78% | 36% | 32% | 53% |

No bar covers anharmonicity beyond the quasi-harmonic level or the functional's error. Over all directions, the two runs' linear expansions of S2 differ by up to 52.2 × 10⁻⁶/K, or 71% of the range of the main run's principal values, so the anisotropy isn't resolved. In S2 46% of the rms force at 300 K isn't harmonic, so its values at that temperature and above are rough. For Ag in S2 61% of the rms force isn't harmonic at 100 K, so that element's motion is rough from there. No separate long-range electric term is added to the phonons, so the splitting of longitudinal from transverse optical modes is missing at Γ and rough near it. Values above room temperature assume that the phase survives.

## Powder patterns and thermal motion of polymorph S2

DFT here is VASP in r²SCAN+rVV10.

The phonons here are calculated in the learned interatomic potential that was used for the structure search.

A powder pattern is how a laboratory would recognise the phase. The lines' places follow from the cell by Bragg's law, λ = 2d sin θ, and their strengths from the structure factor F = Σ f·exp(−2π² g·U·g)·exp(2πi g·r), summed over the atoms. Here g is the reciprocal vector of length 1/d, r an atom's place, U its tensor of mean square displacements, and f its scattering strength. For X-rays f starts at the atomic number and falls with sin θ/λ, and for neutrons it's a fixed length, which doesn't grow with the atomic number. Both come from standard tables for neutral, natural atoms. The wavelength is set to λ = 1.5406 Å (copper Kα₁) throughout.

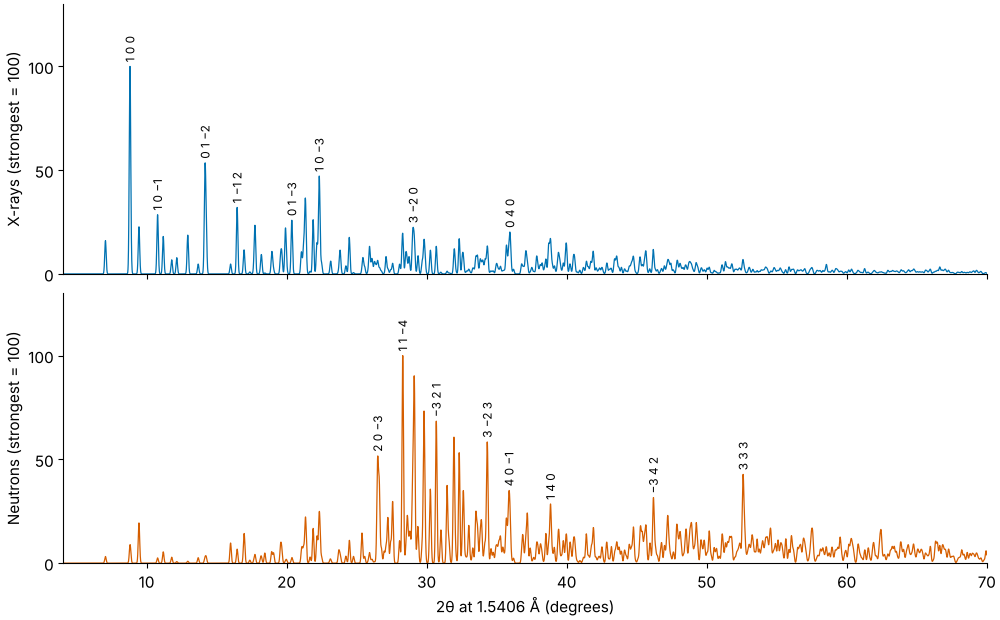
The calculated powder pattern of S2, for X-rays (top) and neutrons (bottom). Lines are given a full width of 0.12°, and some strong peaks are labelled, in the conventional cell of S2, by the reflection that adds the most at their top.

### Polymorph S2

DFT's static cell, in P1, has a = 10.152, b = 10.567 and c = 12.941 Å, with α = 106.7°, β = 91.1° and γ = 100.3°. The thermal strain comes from the learned potential's phonons in twelve strained cells. To first order it is the elastic compliance times Σ E·γ/V, where E is a mode's energy with its zero-point part, γ its Grüneisen tensor and V the volume. At 300 K that gives 0.79%, 1.01% and 1.67% along a, b and c. The cell then has a = 10.233, b = 10.674 and c = 13.157 Å, with α = 107.4°, β = 91.8° and γ = 100.3°, which is 3.0% larger in volume. The fractional coordinates are left as DFT's.

#### Thermal motion

An atom of mass m has U = Σ E·e·e*/(m·ω²), averaged over the mesh's wave vectors and summed over the branches, where E is a mode's energy with its zero-point part and e the atom's part of its eigenvector. These come from the learned potential's harmonic phonons, on a mesh of 8×8×6. A finite mesh misses a little of the longest waves' motion. At 300 K the distinct sites have the following, in Å², with B = 8π²U for the mean.

| Element and Wyckoff letter | x | y | z | Least U | Middle | Greatest | Mean U | B |
| --- | --- | --- | --- | --- | --- | --- | --- | --- |
| Cl a | 0.5588 | 0.0796 | 0.9452 | 0.0252 | 0.0448 | 0.0572 | 0.0424 | 3.35 |
| Cl a | 0.8124 | 0.8884 | 0.9195 | 0.0283 | 0.0307 | 0.0576 | 0.0389 | 3.07 |
| Cl a | 0.7163 | 0.0327 | 0.1781 | 0.0249 | 0.0450 | 0.0565 | 0.0421 | 3.33 |
| Cl a | 0.5931 | 0.3512 | 0.2419 | 0.0286 | 0.0416 | 0.0500 | 0.0401 | 3.16 |
| Cl a | 0.9599 | 0.3447 | 0.3053 | 0.0301 | 0.0315 | 0.0667 | 0.0428 | 3.38 |
| Cl a | 0.9592 | 0.1742 | 0.5058 | 0.0292 | 0.0431 | 0.0674 | 0.0466 | 3.68 |
| Cl a | 0.1229 | 0.5329 | 0.5570 | 0.0309 | 0.0518 | 0.0722 | 0.0517 | 4.08 |
| Cl a | 0.1395 | 0.9288 | 0.5722 | 0.0320 | 0.0396 | 0.0744 | 0.0487 | 3.84 |
| Cl a | 0.1949 | 0.9098 | 0.8446 | 0.0272 | 0.0375 | 0.0419 | 0.0355 | 2.81 |
| Cl a | 0.4725 | 0.6600 | 0.4303 | 0.0235 | 0.0477 | 0.0684 | 0.0465 | 3.67 |
| Cl a | 0.6795 | 0.9223 | 0.6216 | 0.0227 | 0.0403 | 0.0642 | 0.0424 | 3.35 |
| Cl a | 0.4249 | 0.7273 | 0.7208 | 0.0265 | 0.0501 | 0.0624 | 0.0463 | 3.66 |
| Cl a | 0.3063 | 0.2782 | 0.6394 | 0.0367 | 0.0471 | 0.0612 | 0.0483 | 3.82 |
| Cl a | 0.6854 | 0.2410 | 0.6912 | 0.0252 | 0.0336 | 0.0488 | 0.0359 | 2.83 |
| Cl a | 0.6003 | 0.5358 | 0.8435 | 0.0261 | 0.0479 | 0.1323 | 0.0688 | 5.43 |
| Cl a | 0.6305 | 0.6587 | 0.1600 | 0.0265 | 0.0461 | 0.0761 | 0.0496 | 3.91 |
| Cl a | 0.9481 | 0.5348 | 0.7858 | 0.0249 | 0.0332 | 0.1439 | 0.0673 | 5.32 |
| Cl a | 0.8338 | 0.6455 | 0.3875 | 0.0237 | 0.0325 | 0.0370 | 0.0311 | 2.45 |
| Cl a | 0.9787 | 0.1220 | 0.7874 | 0.0256 | 0.0411 | 0.0648 | 0.0438 | 3.46 |
| Cl a | 0.3132 | 0.2686 | 0.9378 | 0.0244 | 0.0509 | 0.0552 | 0.0435 | 3.44 |
| Cl a | 0.2906 | 0.4832 | 0.1882 | 0.0285 | 0.0460 | 0.1516 | 0.0754 | 5.95 |
| Cl a | 0.2526 | 0.5959 | 0.9503 | 0.0249 | 0.0389 | 0.1422 | 0.0686 | 5.42 |
| Cl a | 0.3305 | 0.9486 | 0.1344 | 0.0274 | 0.0396 | 0.0573 | 0.0415 | 3.27 |
| Cl a | 0.0118 | 0.8474 | 0.2445 | 0.0262 | 0.0603 | 0.0698 | 0.0521 | 4.11 |
| Cl a | 0.0764 | 0.1034 | 0.1010 | 0.0273 | 0.0400 | 0.0476 | 0.0383 | 3.02 |
| Cl a | 0.4443 | 0.0291 | 0.4440 | 0.0285 | 0.0516 | 0.0726 | 0.0509 | 4.02 |
| Cl a | 0.2911 | 0.2697 | 0.3522 | 0.0265 | 0.0424 | 0.0770 | 0.0486 | 3.84 |
| K a | 0.5243 | 0.7934 | 0.9891 | 0.0284 | 0.0311 | 0.0588 | 0.0394 | 3.11 |
| K a | 0.4175 | 0.0456 | 0.7141 | 0.0341 | 0.0400 | 0.0688 | 0.0476 | 3.76 |
| Ag a | 0.0619 | 0.1045 | 0.3169 | 0.0455 | 0.0554 | 0.1113 | 0.0708 | 5.59 |
| Ag a | 0.3869 | 0.1914 | 0.1074 | 0.0511 | 0.0535 | 0.1105 | 0.0717 | 5.66 |
| Sn a | 0.7981 | 0.1198 | 0.0294 | 0.0184 | 0.0332 | 0.0355 | 0.0290 | 2.29 |
| Sn a | 0.9072 | 0.3876 | 0.4940 | 0.0217 | 0.0351 | 0.0362 | 0.0310 | 2.45 |
| Sn a | 0.0042 | 0.8939 | 0.7189 | 0.0185 | 0.0312 | 0.0342 | 0.0280 | 2.21 |
| Sn a | 0.5956 | 0.6855 | 0.5986 | 0.0207 | 0.0247 | 0.0332 | 0.0262 | 2.07 |
| Sn a | 0.7684 | 0.4085 | 0.8617 | 0.0175 | 0.0293 | 0.0464 | 0.0311 | 2.45 |
| Sn a | 0.7722 | 0.5097 | 0.1960 | 0.0190 | 0.0303 | 0.0331 | 0.0275 | 2.17 |
| Sn a | 0.1567 | 0.4113 | 0.0188 | 0.0200 | 0.0295 | 0.0390 | 0.0295 | 2.33 |
| Sn a | 0.0922 | 0.8501 | 0.0486 | 0.0287 | 0.0301 | 0.0380 | 0.0323 | 2.55 |
| Sn a | 0.4476 | 0.2690 | 0.4946 | 0.0196 | 0.0291 | 0.0432 | 0.0307 | 2.42 |
| Au a | 0.8942 | 0.3765 | 0.0311 | 0.0190 | 0.0232 | 0.0285 | 0.0236 | 1.86 |
| Au a | 0.6685 | 0.4444 | 0.5489 | 0.0192 | 0.0232 | 0.0300 | 0.0241 | 1.90 |
| Au a | 0.8418 | 0.6638 | 0.6632 | 0.0191 | 0.0275 | 0.0448 | 0.0304 | 2.40 |
| Tl a | 0.1652 | 0.6799 | 0.3753 | 0.0394 | 0.0446 | 0.1006 | 0.0615 | 4.86 |
| Tl a | 0.7197 | 0.9079 | 0.3719 | 0.0358 | 0.0466 | 0.0712 | 0.0512 | 4.04 |

| T (K) | Mean U of Cl | Mean U of K | Mean U of Ag | Mean U of Sn | Mean U of Au | Mean U of Tl |
| --- | --- | --- | --- | --- | --- | --- |
| 0 | 0.0052 | 0.0053 | 0.0044 | 0.0022 | 0.0017 | 0.0029 |
| 100 | 0.0168 | 0.0154 | 0.0241 | 0.0101 | 0.0089 | 0.0190 |
| 200 | 0.0321 | 0.0293 | 0.0476 | 0.0197 | 0.0174 | 0.0376 |
| 300 | 0.0477 | 0.0435 | 0.0712 | 0.0295 | 0.0260 | 0.0564 |
| 400 | 0.0634 | 0.0578 | 0.0949 | 0.0392 | 0.0347 | 0.0751 |
| 600 | 0.0948 | 0.0866 | 0.1423 | 0.0588 | 0.0520 | 0.1126 |
| 900 | 0.1421 | 0.1297 | 0.2133 | 0.0881 | 0.0779 | 0.1689 |

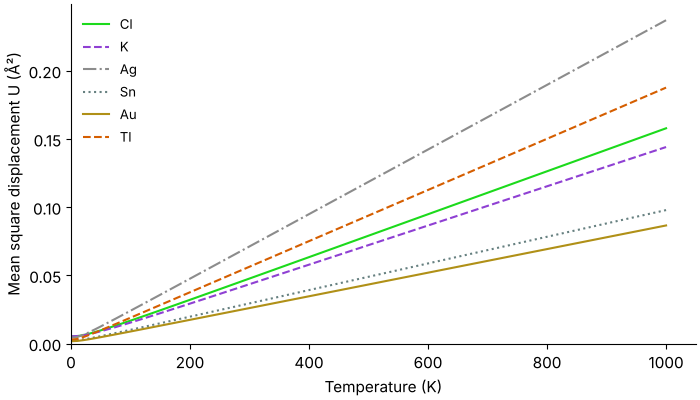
The harmonic mean square displacement along one direction in S2, averaged over directions and over each element's atoms. What remains at 0 K is zero-point motion.

#### The strongest X-ray line, worked through

For 1 0 0, d = 10.0254 Å, so 2θ = 8.81° and sin θ/λ = 0.0499 per Å. Each element's sum is over its atoms in the calculated cell of 45, and holds their phases and thermal factors.

| Element | f (electrons) | Sum, real part | Imaginary part |
| --- | --- | --- | --- |
| Cl | 16.51 | −0.498 | 1.803 |
| K | 18.21 | −1.845 | 0.341 |
| Ag | 46.15 | 0.166 | 1.015 |
| Sn | 48.94 | 1.993 | −2.306 |
| Au | 77.94 | 0.838 | −2.316 |
| Tl | 79.82 | 0.316 | −0.115 |

Adding f times each sum gives |F| = 268.3 electrons. The line's strength is |F|² times the number of equivalent reflections, 2, times the Lorentz and polarisation factor (1 + cos²2θ)/(sin²θ·cos θ) = 335.8. Neutrons have the same form without the factor 1 + cos²2θ.

#### Lines

From 2θ = 3.1° to 70°, 888 distinct reflections reach 1% of the strongest for X-rays or for neutrons. These are the 150 strongest. Reflections that overlap are listed apart.

| h k l | d (Å) | 2θ (°) | Equivalents | X-ray F (electrons) | X-ray strength (strongest = 100) | Neutron F (fm) | Neutron strength (strongest = 100) |
| --- | --- | --- | --- | --- | --- | --- | --- |
| 0 0 1 | 12.4998 | 7.07 | 2 | 93.1 | 18.8 | 8.0 | 6.0 |
| 1 0 0 | 10.0254 | 8.81 | 2 | 268.3 | 100.0 | 13.9 | 11.7 |
| 0 1 0 | 9.9818 | 8.85 | 2 | 125.0 | 21.5 | 10.2 | 6.2 |
| 0 1 −1 | 9.3420 | 9.46 | 2 | 148.4 | 26.5 | 26.3 | 36.4 |
| 1 0 −1 | 8.1926 | 10.79 | 2 | 190.0 | 33.3 | 10.8 | 4.7 |
| 1 −1 0 | 7.8982 | 11.19 | 2 | 156.9 | 21.1 | 16.5 | 10.2 |
| 0 1 1 | 6.8335 | 12.94 | 2 | 184.9 | 21.8 | 7.8 | 1.7 |
| 0 0 2 | 6.2499 | 14.16 | 2 | 207.9 | 23.0 | 8.8 | 1.8 |
| 0 1 −2 | 6.2402 | 14.18 | 2 | 251.8 | 33.6 | 10.5 | 2.6 |
| −1 1 1 | 6.2067 | 14.26 | 2 | 216.4 | 24.6 | 14.9 | 5.2 |
| 1 0 −2 | 5.5343 | 16.00 | 2 | 116.0 | 5.6 | 31.3 | 18.2 |
| 1 −1 2 | 5.3779 | 16.47 | 2 | 309.5 | 37.4 | 26.9 | 12.7 |
| 1 1 1 | 5.2150 | 16.99 | 2 | 93.8 | 3.2 | 26.6 | 11.7 |
| 1 −2 1 | 4.9951 | 17.74 | 2 | 250.4 | 21.1 | 14.1 | 3.0 |
| −1 1 2 | 4.5321 | 19.57 | 2 | 181.1 | 9.0 | 34.6 | 15.0 |
| −2 1 1 | 4.4543 | 19.92 | 2 | 301.8 | 24.1 | 10.6 | 1.4 |
| 0 1 −3 | 4.3559 | 20.37 | 2 | 342.6 | 29.6 | 19.7 | 4.5 |
| 2 1 −1 | 4.2158 | 21.06 | 2 | 219.0 | 11.3 | 21.5 | 5.0 |
| −1 2 1 | 4.1852 | 21.21 | 2 | 246.7 | 14.1 | 34.8 | 13.0 |
| 2 1 0 | 4.1614 | 21.33 | 2 | 331.5 | 25.2 | 51.0 | 27.5 |
| 1 2 0 | 4.1521 | 21.38 | 2 | 245.9 | 13.8 | 41.9 | 18.5 |
| 1 2 −2 | 4.0558 | 21.90 | 2 | 375.1 | 30.6 | 55.9 | 31.5 |
| 1 1 −3 | 4.0078 | 22.16 | 2 | 262.1 | 14.6 | 40.9 | 16.4 |
| 1 −1 3 | 3.9825 | 22.30 | 2 | 309.8 | 20.1 | 45.9 | 20.5 |
| 1 0 −3 | 3.9778 | 22.33 | 2 | 323.2 | 21.8 | 22.4 | 4.9 |
| 2 −1 2 | 3.9724 | 22.36 | 2 | 299.8 | 18.7 | 50.4 | 24.6 |
| 1 2 1 | 3.6318 | 24.49 | 2 | 263.1 | 11.9 | 45.9 | 17.1 |
| 1 −3 1 | 3.5066 | 25.38 | 2 | 44.2 | 0.3 | 44.9 | 15.3 |
| 1 2 −3 | 3.5053 | 25.39 | 2 | 85.9 | 1.2 | 39.4 | 11.7 |
| −1 2 2 | 3.4341 | 25.92 | 2 | 314.2 | 15.1 | 35.7 | 9.2 |
| 1 −3 0 | 3.3631 | 26.48 | 2 | 165.4 | 4.0 | 86.6 | 52.4 |
| 2 0 −3 | 3.3578 | 26.52 | 2 | 167.4 | 4.1 | 82.8 | 47.6 |
| 2 2 −1 | 3.3462 | 26.62 | 2 | 75.5 | 0.8 | 93.4 | 60.2 |
| 0 3 0 | 3.3273 | 26.77 | 2 | 104.0 | 1.5 | 43.5 | 13.0 |
| 0 1 −4 | 3.2875 | 27.10 | 2 | 264.0 | 9.7 | 46.6 | 14.5 |
| 2 −1 3 | 3.2739 | 27.22 | 2 | 67.9 | 0.6 | 52.8 | 18.5 |
| 3 −1 1 | 3.2705 | 27.25 | 2 | 127.4 | 2.2 | 60.2 | 24.0 |
| −3 1 1 | 3.2489 | 27.43 | 2 | 130.2 | 2.3 | 53.2 | 18.5 |
| 2 2 −2 | 3.2334 | 27.56 | 2 | 149.6 | 3.0 | 66.1 | 28.2 |
| 2 2 0 | 3.2315 | 27.58 | 2 | 150.9 | 3.0 | 65.9 | 28.0 |
| 2 1 2 | 3.1765 | 28.07 | 2 | 206.3 | 5.5 | 57.0 | 20.3 |
| 2 −2 3 | 3.1535 | 28.28 | 2 | 136.1 | 2.4 | 84.0 | 43.5 |
| 1 1 −4 | 3.1524 | 28.29 | 2 | 285.9 | 10.4 | 106.8 | 70.2 |
| 2 −3 1 | 3.1503 | 28.31 | 2 | 169.0 | 3.6 | 66.8 | 27.4 |
| 1 1 3 | 3.1492 | 28.32 | 2 | 179.1 | 4.1 | 93.9 | 54.1 |
| 0 2 −4 | 3.1201 | 28.59 | 2 | 231.6 | 6.7 | 53.3 | 17.2 |
| 0 3 −3 | 3.1140 | 28.64 | 2 | 96.4 | 1.1 | 70.7 | 30.0 |
| −2 2 2 | 3.1034 | 28.74 | 2 | 273.4 | 9.2 | 43.7 | 11.4 |
| 1 −1 4 | 3.0961 | 28.81 | 2 | 90.4 | 1.0 | 61.2 | 22.3 |
| 1 −3 3 | 3.0779 | 28.99 | 2 | 297.1 | 10.6 | 85.9 | 43.4 |
| −2 1 3 | 3.0750 | 29.01 | 2 | 234.1 | 6.6 | 46.9 | 12.9 |
| 2 0 3 | 3.0700 | 29.06 | 2 | 149.0 | 2.7 | 44.2 | 11.4 |
| 2 −3 0 | 3.0658 | 29.10 | 2 | 137.0 | 2.2 | 85.7 | 42.9 |
| 1 2 2 | 3.0654 | 29.11 | 2 | 116.9 | 1.6 | 54.9 | 17.6 |
| 3 0 −2 | 3.0651 | 29.11 | 2 | 235.1 | 6.6 | 58.9 | 20.2 |
| 1 0 −4 | 3.0635 | 29.13 | 2 | 159.0 | 3.0 | 96.2 | 53.9 |
| 3 −2 1 | 3.0606 | 29.15 | 2 | 198.4 | 4.7 | 73.6 | 31.5 |
| −1 3 1 | 3.0387 | 29.37 | 2 | 200.6 | 4.7 | 50.7 | 14.7 |
| 3 1 −1 | 3.0356 | 29.40 | 2 | 224.9 | 5.9 | 52.0 | 15.5 |
| 1 −2 4 | 3.0074 | 29.68 | 2 | 240.2 | 6.6 | 52.1 | 15.3 |
| 3 1 0 | 2.9955 | 29.80 | 2 | 340.6 | 13.2 | 128.5 | 92.0 |
| 0 3 1 | 2.9926 | 29.83 | 2 | 196.3 | 4.4 | 89.2 | 44.3 |
| 3 −1 2 | 2.9872 | 29.89 | 2 | 222.6 | 5.6 | 51.1 | 14.5 |
| −3 1 2 | 2.9544 | 30.23 | 2 | 103.5 | 1.2 | 52.8 | 15.2 |
| 2 2 −3 | 2.9515 | 30.26 | 2 | 220.2 | 5.3 | 67.3 | 24.5 |
| 2 2 1 | 2.9485 | 30.29 | 2 | 243.6 | 6.5 | 74.0 | 29.6 |
| −3 2 1 | 2.9116 | 30.68 | 2 | 347.2 | 12.8 | 135.5 | 96.9 |
| 1 0 4 | 2.9092 | 30.71 | 2 | 139.4 | 2.1 | 75.9 | 30.3 |
| 1 3 −3 | 2.8797 | 31.03 | 2 | 59.6 | 0.4 | 64.4 | 21.4 |
| 3 0 2 | 2.8415 | 31.46 | 2 | 123.5 | 1.5 | 117.4 | 69.4 |
| −2 3 1 | 2.8304 | 31.58 | 2 | 60.2 | 0.4 | 62.6 | 19.6 |
| 0 2 3 | 2.7993 | 31.95 | 2 | 168.1 | 2.8 | 128.9 | 81.3 |
| 2 −3 3 | 2.7962 | 31.98 | 2 | 345.7 | 11.6 | 83.0 | 33.6 |
| 2 0 −4 | 2.7672 | 32.33 | 2 | 456.4 | 19.8 | 144.5 | 100.0 |
| 0 1 4 | 2.7487 | 32.55 | 2 | 277.1 | 7.2 | 52.2 | 12.9 |
| 0 3 −4 | 2.7421 | 32.63 | 2 | 279.4 | 7.3 | 111.2 | 58.2 |
| 2 −1 4 | 2.7114 | 33.01 | 2 | 168.2 | 2.6 | 85.5 | 33.7 |
| 2 −2 4 | 2.6889 | 33.29 | 2 | 176.6 | 2.8 | 54.5 | 13.4 |
| 3 −3 1 | 2.6717 | 33.51 | 2 | 322.9 | 9.2 | 99.0 | 43.9 |
| −1 3 2 | 2.6633 | 33.62 | 2 | 176.9 | 2.7 | 63.5 | 17.9 |
| 3 1 −3 | 2.6626 | 33.63 | 2 | 285.2 | 7.1 | 54.7 | 13.3 |
| 2 3 −1 | 2.6498 | 33.80 | 2 | 190.2 | 3.1 | 53.4 | 12.5 |
| 1 −4 2 | 2.6409 | 33.92 | 2 | 120.9 | 1.3 | 81.2 | 28.9 |
| 0 4 −2 | 2.6139 | 34.28 | 2 | 200.0 | 3.4 | 69.4 | 20.7 |
| 2 2 −4 | 2.6105 | 34.32 | 2 | 158.7 | 2.1 | 75.4 | 24.4 |
| 3 −2 3 | 2.6104 | 34.33 | 2 | 277.6 | 6.4 | 105.9 | 48.1 |
| 0 4 −1 | 2.6076 | 34.36 | 2 | 191.9 | 3.1 | 66.5 | 18.9 |
| −3 1 3 | 2.6065 | 34.38 | 2 | 172.7 | 2.5 | 56.9 | 13.8 |
| 1 3 −4 | 2.5906 | 34.60 | 2 | 107.4 | 0.9 | 54.4 | 12.5 |
| −2 1 4 | 2.5596 | 35.03 | 2 | 219.5 | 3.9 | 53.8 | 12.0 |
| 1 −4 0 | 2.5424 | 35.27 | 2 | 229.2 | 4.1 | 74.1 | 22.4 |
| −2 3 2 | 2.5314 | 35.43 | 2 | 125.8 | 1.2 | 57.2 | 13.2 |
| 2 −4 1 | 2.5148 | 35.67 | 2 | 239.8 | 4.4 | 71.3 | 20.3 |
| −4 1 1 | 2.5080 | 35.77 | 2 | 80.7 | 0.5 | 58.6 | 13.6 |
| 1 −2 5 | 2.5027 | 35.85 | 2 | 310.5 | 7.3 | 68.6 | 18.6 |
| 4 0 −1 | 2.5017 | 35.87 | 2 | 189.1 | 2.7 | 75.3 | 22.4 |
| 3 0 3 | 2.4984 | 35.92 | 2 | 263.8 | 5.3 | 62.7 | 15.5 |
| 0 4 0 | 2.4955 | 35.96 | 2 | 386.7 | 11.3 | 53.8 | 11.4 |
| 4 −1 1 | 2.4951 | 35.96 | 2 | 238.4 | 4.3 | 56.6 | 12.6 |
| 3 2 −3 | 2.4390 | 36.82 | 2 | 128.8 | 1.2 | 65.3 | 16.1 |
| 2 −4 0 | 2.4344 | 36.89 | 2 | 188.1 | 2.5 | 66.9 | 16.8 |
| 1 3 2 | 2.4217 | 37.09 | 2 | 364.7 | 9.4 | 59.8 | 13.3 |
| 1 4 −1 | 2.4155 | 37.19 | 2 | 218.4 | 3.3 | 71.0 | 18.6 |
| 4 0 1 | 2.4155 | 37.19 | 2 | 215.7 | 3.3 | 81.1 | 24.3 |
| 4 0 −2 | 2.4029 | 37.39 | 2 | 113.9 | 0.9 | 61.0 | 13.6 |
| −4 1 2 | 2.3745 | 37.86 | 2 | 367.7 | 9.1 | 62.8 | 14.1 |
| 0 4 −4 | 2.3355 | 38.52 | 2 | 347.3 | 7.8 | 85.6 | 25.4 |
| 1 4 0 | 2.3165 | 38.84 | 2 | 430.8 | 11.8 | 104.9 | 37.6 |
| 2 −2 5 | 2.3011 | 39.11 | 2 | 188.7 | 2.2 | 61.9 | 12.9 |
| 2 2 3 | 2.2825 | 39.45 | 2 | 260.9 | 4.2 | 68.6 | 15.7 |
| 0 1 5 | 2.2649 | 39.77 | 2 | 261.3 | 4.1 | 68.0 | 15.1 |
| 4 0 2 | 2.2565 | 39.92 | 2 | 397.7 | 9.5 | 62.3 | 12.6 |
| 3 1 3 | 2.2528 | 39.99 | 2 | 371.3 | 8.2 | 58.9 | 11.2 |
| −4 2 2 | 2.2272 | 40.47 | 2 | 338.2 | 6.7 | 64.2 | 13.1 |
| 0 1 −6 | 2.1792 | 41.40 | 2 | 256.9 | 3.6 | 85.2 | 22.1 |
| 2 0 5 | 2.1601 | 41.78 | 2 | 192.5 | 2.0 | 64.4 | 12.5 |
| 3 3 0 | 2.1543 | 41.90 | 2 | 293.5 | 4.6 | 64.3 | 12.3 |
| −2 4 2 | 2.0926 | 43.20 | 2 | 174.8 | 1.5 | 63.7 | 11.5 |
| 4 1 −4 | 2.0231 | 44.76 | 2 | 322.6 | 4.8 | 88.2 | 20.7 |
| 0 2 5 | 2.0003 | 45.30 | 2 | 130.3 | 0.8 | 73.4 | 14.0 |
| 0 5 0 | 1.9964 | 45.39 | 2 | 215.4 | 2.1 | 76.7 | 15.3 |
| 4 −4 2 | 1.9847 | 45.67 | 2 | 345.7 | 5.3 | 78.1 | 15.6 |
| 1 5 −3 | 1.9641 | 46.18 | 2 | 324.0 | 4.5 | 74.6 | 14.0 |
| −3 4 2 | 1.9635 | 46.20 | 2 | 303.4 | 4.0 | 89.1 | 20.0 |
| 3 −5 2 | 1.9402 | 46.78 | 2 | 170.2 | 1.2 | 74.1 | 13.5 |
| 4 2 −4 | 1.9233 | 47.22 | 2 | 374.1 | 5.8 | 122.1 | 36.2 |
| 3 −5 3 | 1.8997 | 47.84 | 2 | 121.8 | 0.6 | 75.0 | 13.3 |
| 3 3 2 | 1.8910 | 48.08 | 2 | 200.4 | 1.6 | 71.4 | 12.0 |
| 1 −5 5 | 1.8768 | 48.46 | 2 | 297.8 | 3.4 | 76.7 | 13.6 |
| 4 0 4 | 1.8738 | 48.55 | 2 | 222.5 | 1.9 | 87.7 | 17.8 |
| 2 0 6 | 1.8646 | 48.80 | 2 | 334.6 | 4.3 | 90.0 | 18.6 |
| −3 3 4 | 1.8601 | 48.93 | 2 | 133.3 | 0.7 | 81.8 | 15.3 |
| 4 1 −5 | 1.8533 | 49.12 | 2 | 102.7 | 0.4 | 71.4 | 11.6 |
| 1 1 −7 | 1.8488 | 49.25 | 2 | 262.2 | 2.6 | 100.1 | 22.6 |
| 1 −2 7 | 1.8372 | 49.58 | 2 | 226.9 | 1.9 | 88.8 | 17.6 |
| 5 −2 3 | 1.8293 | 49.81 | 2 | 196.0 | 1.4 | 80.7 | 14.4 |
| 3 4 −4 | 1.8169 | 50.17 | 2 | 234.9 | 2.0 | 85.3 | 15.9 |
| −1 5 2 | 1.7858 | 51.11 | 2 | 279.6 | 2.7 | 73.0 | 11.3 |
| 5 2 −2 | 1.7688 | 51.63 | 2 | 235.4 | 1.9 | 82.1 | 14.1 |
| 2 5 −4 | 1.7637 | 51.80 | 2 | 350.8 | 4.1 | 87.2 | 15.8 |
| 3 3 3 | 1.7383 | 52.61 | 2 | 248.6 | 2.0 | 123.8 | 31.0 |
| 5 1 −4 | 1.7355 | 52.70 | 2 | 197.3 | 1.2 | 102.1 | 21.0 |
| 3 −5 5 | 1.7189 | 53.25 | 2 | 180.0 | 1.0 | 84.3 | 14.1 |
| 2 3 −7 | 1.7084 | 53.60 | 2 | 238.1 | 1.7 | 104.1 | 21.3 |
| −6 1 1 | 1.6972 | 53.98 | 2 | 192.7 | 1.1 | 84.8 | 14.0 |
| −1 1 7 | 1.6799 | 54.58 | 2 | 137.3 | 0.6 | 88.5 | 14.9 |
| −3 4 4 | 1.6500 | 55.66 | 2 | 158.8 | 0.7 | 89.7 | 14.9 |
| 1 −5 7 | 1.6000 | 57.56 | 2 | 232.9 | 1.4 | 86.9 | 13.2 |
| 4 −3 7 | 1.4878 | 62.36 | 2 | 111.7 | 0.3 | 84.8 | 11.2 |
| 0 5 4 | 1.4860 | 62.45 | 2 | 162.2 | 0.6 | 107.6 | 18.0 |

### Limits

As a test, six supercells were drawn from the harmonic phonons' own distribution of displacements, with zero-point motion. This is the rms force that the harmonic constants miss in them, as a share of the whole, at the first of 100, 300 and 600 K where it passes 40%. The test's supercell is smaller than the phonons', and has harmonic constants of its own. A large share need not shift an element's mean frequency much.

| T (K) | All atoms of S2 | Cl | K | Ag | Sn | Au | Tl |
| --- | --- | --- | --- | --- | --- | --- | --- |
| 100 | 25% | 26% | 31% | 61% | 21% | 19% | 34% |
| 300 | 46% | 49% | 52% | 78% | 36% | 32% | 53% |

Texture, absorption, anomalous scattering and diffuse scattering are left out. In S2 46% of the rms force at 300 K isn't harmonic, so its values at that temperature and above are rough. For Ag in S2 61% of the rms force isn't harmonic at 100 K, so that element's motion is rough from there. No separate long-range electric term is added to the phonons, so the splitting of longitudinal from transverse optical modes is missing at Γ and rough near it.

## Local structure and the atoms' vibrations of polymorph S2

The phonons here are calculated in the learned interatomic potential that was used for the structure search.

Total scattering and X-ray absorption fine structure see distances between atoms, blurred by vibration. Neighbours tend to move together, so the blur is less than their separate motions would give. For two atoms joined by the unit vector d, the mean square relative displacement is σ² = d·U₁·d + d·U₂·d − 2⟨(d·u₁)(d·u₂)⟩, where U is an atom's own mean square displacement and the last term is summed over all the phonons with their phases.

### Polymorph S2

The phonons are the learned potential's, from a supercell of 1485 atoms and a mesh of 8×8×6 wave vectors. Distances are those of its static structure, with no thermal expansion.

#### Near contacts

Each row is a set of contacts that symmetry makes equal, in the first shell of its two elements. Two elements are listed if their shortest distance is within 1.25 times the larger of their nearest-neighbour distances. A shell ends at the widest gap in their distances that begins within 1.35 times the shortest. σ² is in Å². The last column is the share of the two atoms' separate motion at 300 K that their moving together removes.

| Pair | Length (Å) | In the primitive cell | σ² at 20 K | σ² at 100 K | σ² at 200 K | σ² at 300 K | σ² at 450 K | σ² at 600 K | Correlation |
| --- | --- | --- | --- | --- | --- | --- | --- | --- | --- |
| K–Cl | 3.059 | 1 | 0.0057 | 0.0081 | 0.0134 | 0.0192 | 0.0282 | 0.0373 | 68% |
| K–Cl | 3.091 | 1 | 0.0060 | 0.0086 | 0.0144 | 0.0207 | 0.0305 | 0.0403 | 64% |
| K–Cl | 3.119 | 1 | 0.0066 | 0.0096 | 0.0163 | 0.0235 | 0.0347 | 0.0460 | 62% |
| K–Cl | 3.144 | 1 | 0.0069 | 0.0108 | 0.0187 | 0.0272 | 0.0401 | 0.0532 | 67% |
| K–Cl | 3.154 | 1 | 0.0075 | 0.0118 | 0.0205 | 0.0299 | 0.0442 | 0.0587 | 67% |
| K–Cl | 3.181 | 1 | 0.0075 | 0.0125 | 0.0219 | 0.0320 | 0.0474 | 0.0629 | 59% |
| K–Cl | 3.187 | 1 | 0.0072 | 0.0112 | 0.0195 | 0.0283 | 0.0419 | 0.0556 | 52% |
| K–Cl | 3.202 | 1 | 0.0079 | 0.0127 | 0.0224 | 0.0327 | 0.0485 | 0.0643 | 59% |
| K–Cl | 3.215 | 1 | 0.0082 | 0.0154 | 0.0279 | 0.0410 | 0.0609 | 0.0809 | 51% |
| K–Cl | 3.216 | 1 | 0.0082 | 0.0135 | 0.0240 | 0.0351 | 0.0520 | 0.0691 | 62% |
| K–Cl | 3.231 | 1 | 0.0080 | 0.0139 | 0.0248 | 0.0363 | 0.0538 | 0.0714 | 51% |
| K–Cl | 3.262 | 1 | 0.0087 | 0.0155 | 0.0278 | 0.0409 | 0.0607 | 0.0807 | 52% |
| K–Cl | 3.265 | 1 | 0.0093 | 0.0178 | 0.0326 | 0.0480 | 0.0713 | 0.0948 | 55% |
| K–Cl | 3.395 | 1 | 0.0118 | 0.0271 | 0.0512 | 0.0758 | 0.1132 | 0.1506 | 23% |
| K–Cl | 3.442 | 1 | 0.0116 | 0.0266 | 0.0501 | 0.0743 | 0.1108 | 0.1475 | 32% |
| K–Cl | 3.497 | 1 | 0.0136 | 0.0341 | 0.0652 | 0.0968 | 0.1446 | 0.1926 | 20% |
| K–Cl | 3.570 | 1 | 0.0115 | 0.0297 | 0.0565 | 0.0839 | 0.1253 | 0.1667 | 13% |
| Ag–Cl | 2.555 | 1 | 0.0038 | 0.0052 | 0.0085 | 0.0121 | 0.0178 | 0.0235 | 89% |
| Ag–Cl | 2.569 | 1 | 0.0038 | 0.0057 | 0.0095 | 0.0136 | 0.0200 | 0.0265 | 85% |
| Ag–Cl | 2.635 | 1 | 0.0046 | 0.0070 | 0.0119 | 0.0172 | 0.0254 | 0.0337 | 83% |
| Ag–Cl | 2.645 | 1 | 0.0046 | 0.0070 | 0.0120 | 0.0173 | 0.0256 | 0.0340 | 82% |
| Ag–Cl | 2.670 | 1 | 0.0050 | 0.0083 | 0.0144 | 0.0210 | 0.0312 | 0.0413 | 80% |
| Ag–Cl | 2.673 | 1 | 0.0048 | 0.0082 | 0.0144 | 0.0210 | 0.0311 | 0.0413 | 76% |
| Ag–Cl | 2.816 | 1 | 0.0073 | 0.0166 | 0.0311 | 0.0460 | 0.0686 | 0.0913 | 61% |
| Ag–Cl | 2.851 | 1 | 0.0078 | 0.0188 | 0.0354 | 0.0525 | 0.0784 | 0.1043 | 68% |
| Ag–Cl | 3.005 | 1 | 0.0116 | 0.0361 | 0.0701 | 0.1045 | 0.1564 | 0.2083 | 18% |
| Ag–Cl | 3.176 | 1 | 0.0138 | 0.0451 | 0.0880 | 0.1313 | 0.1965 | 0.2619 | −4% |
| Ag–Cl | 3.318 | 1 | 0.0189 | 0.0696 | 0.1370 | 0.2048 | 0.3068 | 0.4089 | −16% |
| Ag–Cl | 3.326 | 1 | 0.0145 | 0.0492 | 0.0962 | 0.1436 | 0.2151 | 0.2865 | 5% |
| Sn–Cl | 2.350 | 1 | 0.0018 | 0.0019 | 0.0023 | 0.0028 | 0.0039 | 0.0050 | 94% |
| Sn–Cl | 2.353 | 1 | 0.0018 | 0.0019 | 0.0022 | 0.0028 | 0.0037 | 0.0048 | 97% |
| Sn–Cl | 2.357 | 1 | 0.0018 | 0.0019 | 0.0023 | 0.0029 | 0.0039 | 0.0051 | 95% |
| Sn–Cl | 2.380 | 1 | 0.0019 | 0.0020 | 0.0024 | 0.0031 | 0.0043 | 0.0055 | 95% |
| Sn–Cl | 2.386 | 1 | 0.0020 | 0.0021 | 0.0026 | 0.0034 | 0.0046 | 0.0060 | 93% |
| Sn–Cl | 2.386 | 1 | 0.0019 | 0.0021 | 0.0026 | 0.0033 | 0.0046 | 0.0059 | 94% |
| Sn–Cl | 2.387 | 1 | 0.0020 | 0.0021 | 0.0026 | 0.0033 | 0.0046 | 0.0059 | 95% |
| Sn–Cl | 2.392 | 1 | 0.0020 | 0.0021 | 0.0027 | 0.0035 | 0.0048 | 0.0062 | 94% |
| Sn–Cl | 2.395 | 1 | 0.0020 | 0.0021 | 0.0026 | 0.0034 | 0.0047 | 0.0061 | 94% |
| Sn–Cl | 2.396 | 1 | 0.0020 | 0.0021 | 0.0026 | 0.0034 | 0.0047 | 0.0061 | 93% |
| Sn–Cl | 2.396 | 1 | 0.0020 | 0.0021 | 0.0026 | 0.0033 | 0.0046 | 0.0060 | 94% |
| Sn–Cl | 2.405 | 1 | 0.0021 | 0.0022 | 0.0029 | 0.0038 | 0.0053 | 0.0068 | 94% |
| Sn–Cl | 2.405 | 1 | 0.0021 | 0.0022 | 0.0028 | 0.0037 | 0.0051 | 0.0066 | 95% |
| Sn–Cl | 2.406 | 1 | 0.0021 | 0.0022 | 0.0028 | 0.0036 | 0.0050 | 0.0065 | 92% |
| Sn–Cl | 2.419 | 1 | 0.0021 | 0.0023 | 0.0029 | 0.0038 | 0.0053 | 0.0069 | 94% |
| Sn–Cl | 2.419 | 1 | 0.0021 | 0.0023 | 0.0029 | 0.0037 | 0.0052 | 0.0068 | 94% |
| Sn–Cl | 2.421 | 1 | 0.0022 | 0.0023 | 0.0030 | 0.0040 | 0.0055 | 0.0072 | 93% |
| Sn–Cl | 2.421 | 1 | 0.0022 | 0.0023 | 0.0030 | 0.0039 | 0.0055 | 0.0072 | 93% |
| Sn–Cl | 2.422 | 1 | 0.0022 | 0.0023 | 0.0030 | 0.0039 | 0.0054 | 0.0071 | 93% |
| Sn–Cl | 2.429 | 1 | 0.0022 | 0.0024 | 0.0031 | 0.0041 | 0.0057 | 0.0074 | 94% |
| Sn–Cl | 2.431 | 1 | 0.0022 | 0.0024 | 0.0030 | 0.0040 | 0.0056 | 0.0073 | 92% |
| Sn–Cl | 2.443 | 1 | 0.0022 | 0.0024 | 0.0032 | 0.0042 | 0.0059 | 0.0077 | 92% |
| Sn–Cl | 2.451 | 1 | 0.0023 | 0.0025 | 0.0033 | 0.0044 | 0.0063 | 0.0082 | 91% |
| Sn–Cl | 2.525 | 1 | 0.0028 | 0.0035 | 0.0053 | 0.0073 | 0.0106 | 0.0139 | 88% |
| Sn–Cl | 2.529 | 1 | 0.0026 | 0.0028 | 0.0039 | 0.0053 | 0.0076 | 0.0099 | 92% |
| Sn–Cl | 2.559 | 1 | 0.0028 | 0.0035 | 0.0053 | 0.0073 | 0.0106 | 0.0139 | 87% |
| Sn–Cl | 2.653 | 1 | 0.0035 | 0.0046 | 0.0072 | 0.0102 | 0.0150 | 0.0198 | 86% |
| Au–Cl | 2.689 | 1 | 0.0049 | 0.0100 | 0.0181 | 0.0266 | 0.0396 | 0.0526 | 60% |
| Tl–Cl | 3.124 | 1 | 0.0051 | 0.0094 | 0.0170 | 0.0250 | 0.0371 | 0.0493 | 73% |
| Tl–Cl | 3.140 | 1 | 0.0051 | 0.0097 | 0.0175 | 0.0258 | 0.0383 | 0.0509 | 73% |
| Tl–Cl | 3.166 | 1 | 0.0058 | 0.0114 | 0.0210 | 0.0309 | 0.0460 | 0.0612 | 79% |
| Tl–Cl | 3.167 | 1 | 0.0058 | 0.0108 | 0.0197 | 0.0289 | 0.0430 | 0.0572 | 70% |
| Tl–Cl | 3.170 | 1 | 0.0048 | 0.0105 | 0.0192 | 0.0283 | 0.0421 | 0.0560 | 59% |
| Tl–Cl | 3.230 | 1 | 0.0064 | 0.0131 | 0.0244 | 0.0360 | 0.0537 | 0.0714 | 65% |
| Tl–Cl | 3.234 | 1 | 0.0057 | 0.0114 | 0.0209 | 0.0308 | 0.0459 | 0.0610 | 56% |
| Tl–Cl | 3.239 | 1 | 0.0058 | 0.0129 | 0.0240 | 0.0354 | 0.0528 | 0.0702 | 53% |
| Tl–Cl | 3.300 | 1 | 0.0063 | 0.0134 | 0.0249 | 0.0368 | 0.0548 | 0.0729 | 56% |
| Tl–Cl | 3.303 | 1 | 0.0067 | 0.0161 | 0.0303 | 0.0449 | 0.0669 | 0.0891 | 55% |
| Tl–Cl | 3.330 | 1 | 0.0075 | 0.0181 | 0.0344 | 0.0511 | 0.0762 | 0.1015 | 56% |
| Tl–Cl | 3.374 | 1 | 0.0077 | 0.0183 | 0.0346 | 0.0514 | 0.0767 | 0.1021 | 58% |
| Tl–Cl | 3.476 | 1 | 0.0107 | 0.0333 | 0.0647 | 0.0965 | 0.1444 | 0.1923 | 9% |
| Tl–Cl | 3.585 | 1 | 0.0120 | 0.0373 | 0.0727 | 0.1085 | 0.1624 | 0.2164 | 9% |
| Tl–Cl | 3.640 | 1 | 0.0152 | 0.0543 | 0.1066 | 0.1593 | 0.2386 | 0.3180 | −2% |
| Sn–Au | 2.562 | 1 | 0.0012 | 0.0016 | 0.0025 | 0.0035 | 0.0051 | 0.0067 | 91% |
| Sn–Au | 2.566 | 1 | 0.0012 | 0.0015 | 0.0022 | 0.0032 | 0.0046 | 0.0060 | 92% |
| Sn–Au | 2.617 | 1 | 0.0014 | 0.0020 | 0.0032 | 0.0046 | 0.0067 | 0.0089 | 90% |
| Sn–Au | 2.622 | 1 | 0.0015 | 0.0021 | 0.0036 | 0.0052 | 0.0076 | 0.0100 | 87% |
| Sn–Au | 2.627 | 1 | 0.0014 | 0.0019 | 0.0031 | 0.0045 | 0.0066 | 0.0087 | 90% |
| Sn–Au | 2.633 | 1 | 0.0016 | 0.0022 | 0.0038 | 0.0054 | 0.0080 | 0.0106 | 88% |
| Sn–Au | 2.654 | 1 | 0.0015 | 0.0021 | 0.0035 | 0.0051 | 0.0075 | 0.0099 | 88% |
| Sn–Au | 2.678 | 1 | 0.0017 | 0.0028 | 0.0048 | 0.0070 | 0.0103 | 0.0137 | 84% |
| Sn–Au | 2.687 | 1 | 0.0018 | 0.0030 | 0.0052 | 0.0076 | 0.0113 | 0.0150 | 84% |
| Sn–Au | 3.306 | 1 | 0.0038 | 0.0111 | 0.0214 | 0.0319 | 0.0477 | 0.0636 | 41% |
| Au–Au | 2.648 | 1 | 0.0012 | 0.0017 | 0.0029 | 0.0042 | 0.0062 | 0.0083 | 89% |

Where a shell is narrow, a measurement sees its thermal σ² and the static variance of its lengths added together. By kind, and split at any gap of over 0.2 Å, these are:

| Pair | Contacts in the primitive cell | Mean length (Å) | Static variance (Å²) | Thermal σ² at 20 K (Å²) | At 300 K | Range of lengths (Å) | Range of σ² at 300 K |
| --- | --- | --- | --- | --- | --- | --- | --- |
| K–Cl | 17 | 3.249 | 0.0197 | 0.0086 | 0.0439 | 3.059 to 3.570 | 0.0192 to 0.0968 |
| Ag–Cl | 12 | 2.853 | 0.0746 | 0.0084 | 0.0654 | 2.555 to 3.326 | 0.0121 to 0.2048 |
| Sn–Cl | 27 | 2.427 | 0.0044 | 0.0022 | 0.0042 | 2.350 to 2.653 | 0.0028 to 0.0102 |
| Au–Cl | 1 | 2.689 | 0.0000 | 0.0049 | 0.0266 | 2.689 to 2.689 | 0.0266 to 0.0266 |
| Tl–Cl | 15 | 3.299 | 0.0238 | 0.0074 | 0.0526 | 3.124 to 3.640 | 0.0250 to 0.1593 |
| Sn–Au from 2.56 Å | 9 | 2.627 | 0.0017 | 0.0015 | 0.0051 | 2.562 to 2.687 | 0.0032 to 0.0076 |
| Sn–Au from 3.31 Å | 1 | 3.306 | 0.0000 | 0.0038 | 0.0319 | 3.306 to 3.306 | 0.0319 to 0.0319 |
| Au–Au | 1 | 2.648 | 0.0000 | 0.0012 | 0.0042 | 2.648 to 2.648 | 0.0042 to 0.0042 |

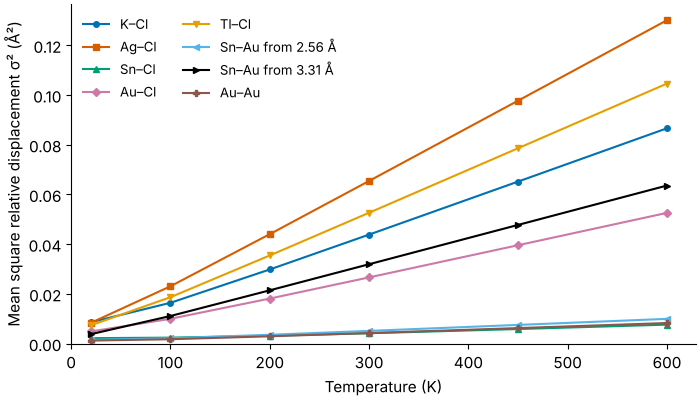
The mean σ² of each kind of near contact in S2. A stiff bond has a small value that rises slowly.

#### Pair distribution

Every pair within 13.5 Å adds a Gaussian of variance σ² at its distance. With ρᵢⱼ(r) the pairs of two elements per Å and per atom, each counted from both of its atoms, ρ the atoms per Å³ and w an element's weight, G(r) = Σ wᵢ·wⱼ·ρᵢⱼ(r)/(⟨w⟩²·r) − 4πr·ρ. Here ρ = 1/28.959. For X-rays w is taken as the atomic number, and for neutrons it is the natural element's scattering length in pymatgen's table. At 300 K, in 1/Å²:

| r (Å) | X-rays | neutrons |
| --- | --- | --- |
| 1.20 | −0.52 | −0.52 |
| 1.30 | −0.56 | −0.56 |
| 1.40 | −0.61 | −0.61 |
| 1.50 | −0.65 | −0.65 |
| 1.60 | −0.69 | −0.69 |
| 1.70 | −0.74 | −0.74 |
| 1.80 | −0.78 | −0.78 |
| 1.90 | −0.82 | −0.82 |
| 2.00 | −0.87 | −0.87 |
| 2.10 | −0.91 | −0.91 |
| 2.20 | −0.94 | −0.94 |
| 2.30 | −0.29 | −0.27 |
| 2.40 | 1.29 | 1.36 |
| 2.50 | 1.00 | 0.23 |
| 2.60 | 2.75 | 0.02 |
| 2.70 | 1.41 | −0.39 |
| 2.80 | −0.53 | −0.82 |
| 2.90 | −0.85 | −0.85 |
| 3.00 | −0.71 | −0.65 |
| 3.10 | −0.48 | −0.37 |
| 3.20 | −0.32 | −0.04 |
| 3.30 | −0.23 | 0.42 |
| 3.40 | −0.17 | 1.05 |
| 3.50 | −0.13 | 1.54 |
| 3.60 | −0.16 | 1.55 |
| 3.70 | −0.22 | 1.17 |
| 3.80 | −0.28 | 0.74 |
| 3.90 | −0.26 | 0.45 |
| 4.00 | −0.13 | 0.27 |
| 4.10 | 0.12 | 0.17 |
| 4.20 | 0.36 | 0.10 |
| 4.30 | 0.44 | −0.01 |
| 4.40 | 0.33 | −0.16 |
| 4.50 | 0.15 | −0.30 |
| 4.60 | 0.03 | −0.40 |
| 4.70 | 0.00 | −0.44 |
| 4.80 | −0.01 | −0.49 |
| 4.90 | −0.08 | −0.57 |
| 5.00 | −0.06 | −0.61 |
| 5.10 | 0.11 | −0.59 |
| 5.20 | 0.06 | −0.57 |
| 5.30 | −0.11 | −0.55 |
| 5.40 | −0.11 | −0.45 |
| 5.50 | −0.03 | −0.29 |
| 5.60 | 0.07 | −0.09 |
| 5.70 | 0.18 | 0.11 |
| 5.80 | 0.27 | 0.29 |
| 5.90 | 0.29 | 0.41 |
| 6.00 | 0.23 | 0.47 |
| 6.10 | 0.11 | 0.48 |
| 6.20 | −0.01 | 0.45 |
| 6.30 | −0.11 | 0.39 |
| 6.40 | −0.19 | 0.32 |
| 6.50 | −0.27 | 0.22 |
| 6.60 | −0.34 | 0.12 |
| 6.70 | −0.35 | 0.04 |
| 6.80 | −0.29 | 0.02 |
| 6.90 | −0.22 | 0.04 |
| 7.00 | −0.18 | 0.07 |
| 7.10 | −0.17 | 0.09 |
| 7.20 | −0.16 | 0.10 |
| 7.30 | −0.13 | 0.09 |
| 7.40 | −0.09 | 0.05 |
| 7.50 | −0.03 | 0.00 |
| 7.60 | 0.03 | −0.05 |
| 7.70 | 0.03 | −0.11 |
| 7.80 | −0.02 | −0.18 |
| 7.90 | −0.06 | −0.24 |
| 8.00 | −0.08 | −0.28 |

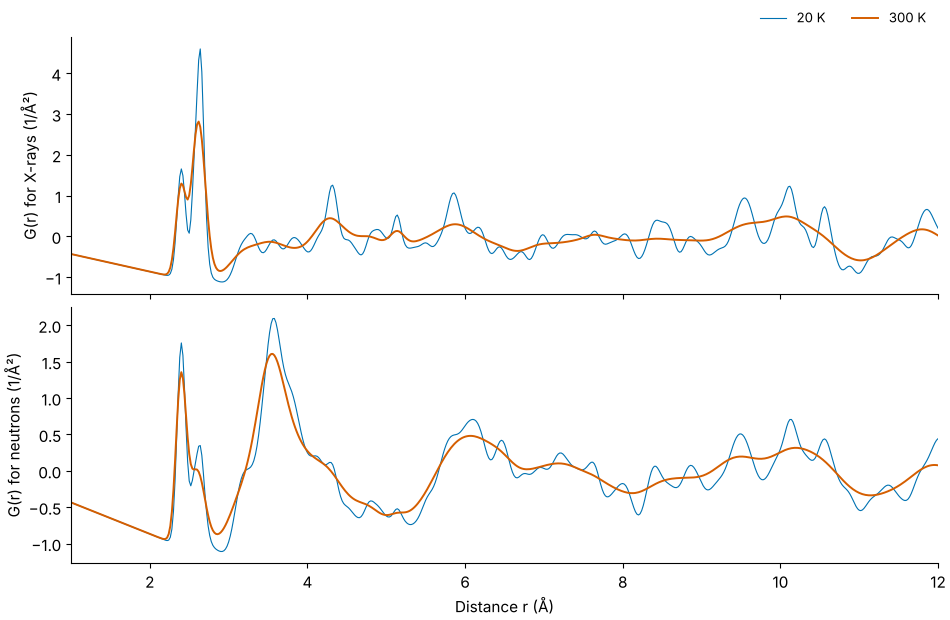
The reduced pair distribution function of S2 at 20 and 300 K, weighted for X-rays and for neutrons. The peaks' widths come from harmonic vibration alone, with no instrument's blur.

#### Kinetic energies and isotopes

An atom's kinetic energy K is half of its share of every mode's energy, and its mean force constant is its mass times its mean square angular frequency. K exceeds the classical 3kT/2 by an amount that, when hot, goes as the force constant over the mass, so among one element's sites the stiffest draws the heavy isotopes most. Modes too soft to count elsewhere are given their classical energy here. For a nominal isotope one unit heavier than the element's mean mass m, whether or not it has one, ln β = (K/kT − 3/2)/(m + 1), to first order in the mass. For the first site below at 300 K that is (40.736/25.852 − 1.5)/(35.45 + 1) = 2.08×10⁻³. Between two phases at equilibrium the difference of their 1000 ln β is the vibrational part of the fractionation, per thousand. In the heaviest elements the nucleus's size matters more.

| Element | Atoms | Nearest neighbour (Å) | K at 20 K (meV) | K at 300 K | K at 600 K | Force constant (N/m) | 1000 ln β at 300 K | At 600 K |
| --- | --- | --- | --- | --- | --- | --- | --- | --- |
| Cl | 1 | 2.525 | 13.731 | 40.736 | 78.548 | 56 | 2.08 | 0.53 |
| Cl | 1 | 2.443 | 14.585 | 41.064 | 78.719 | 66 | 2.43 | 0.62 |
| Cl | 1 | 2.431 | 13.562 | 40.899 | 78.636 | 61 | 2.25 | 0.57 |
| Cl | 1 | 2.419 | 14.557 | 41.176 | 78.779 | 69 | 2.54 | 0.65 |
| Cl | 1 | 2.405 | 14.904 | 41.316 | 78.852 | 73 | 2.69 | 0.69 |
| Cl | 1 | 2.421 | 14.917 | 41.225 | 78.802 | 70 | 2.60 | 0.66 |
| Cl | 1 | 2.387 | 14.559 | 41.275 | 78.833 | 72 | 2.65 | 0.68 |
| Cl | 1 | 2.419 | 14.360 | 41.119 | 78.749 | 68 | 2.48 | 0.63 |
| Cl | 1 | 2.421 | 14.626 | 41.125 | 78.751 | 68 | 2.49 | 0.63 |
| Cl | 1 | 2.386 | 14.082 | 41.212 | 78.801 | 71 | 2.58 | 0.66 |
| Cl | 1 | 2.396 | 15.620 | 41.528 | 78.962 | 80 | 2.92 | 0.75 |
| Cl | 1 | 2.357 | 14.612 | 41.459 | 78.933 | 78 | 2.85 | 0.73 |
| Cl | 1 | 2.353 | 14.716 | 41.504 | 78.956 | 79 | 2.89 | 0.74 |
| Cl | 1 | 2.396 | 14.891 | 41.311 | 78.850 | 73 | 2.69 | 0.69 |
| Cl | 1 | 2.380 | 14.011 | 41.305 | 78.851 | 73 | 2.68 | 0.69 |
| Cl | 1 | 2.422 | 13.517 | 40.933 | 78.654 | 62 | 2.29 | 0.58 |
| Cl | 1 | 2.429 | 14.524 | 41.160 | 78.769 | 69 | 2.53 | 0.64 |
| Cl | 1 | 2.451 | 14.664 | 40.975 | 78.671 | 63 | 2.33 | 0.59 |
| Cl | 1 | 2.350 | 14.674 | 41.436 | 78.920 | 77 | 2.82 | 0.72 |
| Cl | 1 | 2.406 | 14.997 | 41.333 | 78.860 | 74 | 2.71 | 0.69 |
| Cl | 1 | 2.386 | 14.575 | 41.366 | 78.881 | 75 | 2.75 | 0.70 |
| Cl | 1 | 2.405 | 13.737 | 41.078 | 78.731 | 67 | 2.44 | 0.62 |
| Cl | 1 | 2.529 | 14.305 | 40.899 | 78.631 | 61 | 2.25 | 0.57 |
| Cl | 1 | 2.555 | 12.627 | 40.420 | 78.386 | 47 | 1.74 | 0.44 |
| Cl | 1 | 2.559 | 13.852 | 40.736 | 78.547 | 56 | 2.08 | 0.53 |
| Cl | 1 | 2.395 | 13.621 | 41.051 | 78.718 | 66 | 2.41 | 0.62 |
| Cl | 1 | 2.392 | 15.944 | 41.636 | 79.016 | 83 | 3.03 | 0.77 |
| K | 1 | 3.059 | 10.028 | 39.752 | 78.046 | 30 | 0.94 | 0.24 |
| K | 1 | 3.144 | 9.163 | 39.581 | 77.959 | 25 | 0.77 | 0.19 |
| Ag | 1 | 2.555 | 6.275 | 39.274 | 77.806 | 43 | 0.18 | 0.04 |
| Ag | 1 | 2.635 | 5.562 | 39.122 | 77.729 | 30 | 0.12 | 0.03 |
| Sn | 1 | 2.431 | 11.570 | 40.468 | 78.416 | 163 | 0.55 | 0.14 |
| Sn | 1 | 2.387 | 12.641 | 40.891 | 78.636 | 205 | 0.68 | 0.17 |
| Sn | 1 | 2.350 | 13.235 | 41.058 | 78.722 | 221 | 0.74 | 0.19 |
| Sn | 1 | 2.357 | 13.860 | 41.183 | 78.787 | 234 | 0.78 | 0.20 |
| Sn | 1 | 2.380 | 12.626 | 40.896 | 78.639 | 205 | 0.68 | 0.17 |
| Sn | 1 | 2.419 | 12.217 | 40.687 | 78.529 | 184 | 0.62 | 0.16 |
| Sn | 1 | 2.386 | 12.788 | 40.928 | 78.656 | 209 | 0.69 | 0.18 |
| Sn | 1 | 2.529 | 9.012 | 39.806 | 78.076 | 98 | 0.33 | 0.08 |
| Sn | 1 | 2.353 | 13.549 | 41.192 | 78.792 | 235 | 0.78 | 0.20 |
| Au | 1 | 2.617 | 7.732 | 39.431 | 77.885 | 103 | 0.13 | 0.03 |
| Au | 1 | 2.566 | 8.822 | 39.666 | 78.004 | 140 | 0.17 | 0.04 |
| Au | 1 | 2.562 | 7.630 | 39.469 | 77.904 | 109 | 0.13 | 0.03 |
| Tl | 1 | 3.124 | 4.160 | 38.922 | 77.628 | 23 | 0.03 | 0.01 |
| Tl | 1 | 3.167 | 4.151 | 38.916 | 77.625 | 22 | 0.03 | 0.01 |

### Limits

As a test, six supercells were drawn from the harmonic phonons' own distribution of displacements, with zero-point motion. This is the rms force that the harmonic constants miss in them, as a share of the whole, at the first of 100, 300 and 600 K where it passes 40%. The test's supercell is smaller than the phonons', and has harmonic constants of its own. A large share need not shift an element's mean frequency much.

| T (K) | All atoms of S2 | Cl | K | Ag | Sn | Au | Tl |
| --- | --- | --- | --- | --- | --- | --- | --- |
| 100 | 25% | 26% | 31% | 61% | 21% | 19% | 34% |
| 300 | 46% | 49% | 52% | 78% | 36% | 32% | 53% |

The motion is harmonic, so the peaks are symmetric. These values have no error bar of their own. In S2 46% of the rms force at 300 K isn't harmonic, so its values at that temperature and above are rough. For Ag in S2 61% of the rms force isn't harmonic at 100 K, so that element's motion is rough from there. No separate long-range electric term is added to the phonons, so the splitting of longitudinal from transverse optical modes is missing at Γ and rough near it.

## Optical properties of K2Tl2Ag2Sn9Au3Cl27 in polymorph S2

It is one ordered structure, in space group P1.

#### Set-up

The cell has 45 atoms, and these vectors in Å, which fix the axes x, y and z and all fractional coordinates: a₁ = (10.1524, -0.0242, 0.0187); a₂ = (-1.8582, 10.4025, -0.0144); a₃ = (-0.2846, -3.8170, 12.3615). The ground state is that of r²SCAN+rVV10 in VASP, at 600 eV on a 2×2×2 mesh, with 458 valence electrons.

```
       N       E                     dE             d eps       ncg     rms          rms(c)
DAV:   1    -0.732521205673E+03   -0.73252E+03   -0.11611E+01  7968   0.263E+01    0.545E+00
DAV:   2    -0.732291531170E+03    0.22967E+00   -0.21026E+00  8432   0.150E+01    0.495E+00
DAV:   3    -0.732278080517E+03    0.13451E-01   -0.42379E-01  8704   0.472E+00    0.384E+00
DAV:   4    -0.732282197661E+03   -0.41171E-02   -0.15793E-01  8416   0.331E+00    0.719E-01
DAV:   5    -0.732287165879E+03   -0.49682E-02   -0.78947E-02  8656   0.202E+00    0.532E-01
DAV:   6    -0.732286951971E+03    0.21391E-03   -0.13182E-02  8688   0.833E-01    0.461E-01
DAV:   7    -0.732286133670E+03    0.81830E-03   -0.28774E-03  7144   0.620E-01    0.326E-01
DAV:   8    -0.732285575277E+03    0.55839E-03   -0.38115E-03  8216   0.263E-01    0.102E-01
DAV:   9    -0.732285546080E+03    0.29198E-04   -0.63454E-04  7168   0.234E-01    0.528E-02
DAV:  10    -0.732285484002E+03    0.62078E-04   -0.15584E-04  5208   0.115E-01    0.436E-02
DAV:  11    -0.732285469986E+03    0.14016E-04   -0.89418E-05  4616   0.701E-02    0.217E-02
DAV:  12    -0.732285471551E+03   -0.15653E-05   -0.27602E-05  3528   0.622E-02
   1 F= -.73228547E+03 E0= -.73228547E+03  d E =-.500160E-55
```

Its density was then held while many empty bands were found on other meshes. ε₂ is the sum of the squared dipoles of all the vertical transitions at each energy, integrated by tetrahedra, and ε₁ follows from it by the Kramers–Kronig relation. This treats electrons and holes as independent, so it has no excitons, no local fields and no transitions that need a phonon. These are the optical run's main settings.

```
ENCUT = 600
NBANDS = 588
ISMEAR = -5
SIGMA = 0.03
METAGGA = R2SCAN
LUSE_VDW = True
BPARAM = 11.95
CPARAM = 0.0093
ICHARG = 11
LOPTICS = True
OMEGAMAX = 120
NEDOS = 12001
CSHIFT = 1e-06
```

#### Convergence

On the 2×2×2 mesh VASP's real part begins with the static tensor:

```
  frequency dependent      REAL DIELECTRIC FUNCTION (independent particle, no local field effects) density-density
     E(ev)        X           Y           Z          XY          YZ          ZX
    0.000000    4.583104    4.583060    4.353568    0.013546    0.143945    0.025360
```

On the 3×3×2 mesh VASP's real part begins with the static tensor:

```
  frequency dependent      REAL DIELECTRIC FUNCTION (independent particle, no local field effects) density-density
     E(ev)        X           Y           Z          XY          YZ          ZX
    0.000000    4.584755    4.592667    4.359506    0.013538    0.144379    0.023233
```

| Mesh | Distinct points | Bands | Complete to (eV) | Least direct gap (eV) | ε₁(0) along x | Along y | Along z | Mean |
| --- | --- | --- | --- | --- | --- | --- | --- | --- |
| 2×2×2 | 8 | 592 | 23.76 | 2.352 | 4.583 | 4.583 | 4.354 | 4.507 |
| 3×3×2 | 10 | 592 | 23.79 | 2.352 | 4.585 | 4.593 | 4.359 | 4.512 |

A run is complete up to its top band's lowest level, measured from the valence top. VASP rounds the number of bands up to suit its processors, so two meshes can have unlike numbers. The finer mesh is the one used from here on. As a check, the static limit was also summed directly from the dipoles at the mesh's points, as ε = 1 + (8π e²/V) Σ w r²/ΔE, where r² is the squared dipole as a mean over x, y and z, with e² = 14.400 eV Å, V = 1304.58 Å³ and w each point's weight with its spins. That gives 4.502, against 4.512 from VASP. Up to 21 eV, where both runs are complete, this sum is 4.425 on the coarser mesh and 4.422 on the finer. The table shows how this sum and the oscillator strengths build up with the transitions' energy.

| Up to (eV) | ε₁(0) so far | Electrons' worth of strength |
| --- | --- | --- |
| 3 | 1.353 | 2.58 |
| 4 | 1.809 | 7.82 |
| 5 | 2.197 | 15.26 |
| 6 | 2.572 | 25.98 |
| 7 | 2.948 | 41.03 |
| 8 | 3.242 | 56.63 |
| 9 | 3.463 | 71.68 |
| 10 | 3.644 | 87.08 |
| 12 | 3.956 | 122.67 |
| 14 | 4.164 | 155.48 |
| 16 | 4.286 | 181.29 |
| 18 | 4.357 | 200.46 |
| 20 | 4.403 | 216.26 |
| 22 | 4.439 | 231.18 |
| 24 | 4.461 | 242.11 |
| 26 | 4.475 | 250.39 |
| 28 | 4.483 | 255.98 |
| 30 | 4.486 | 258.40 |
| all | 4.502 | 281.84 |

A complete set of bands would give about the cell's 458 electrons, so 176 are missing, all in transitions above 23.79 eV. One electron's strength at the energy ΔE adds (4π e² ħ²/mV)/ΔE² = 1.06 eV²/ΔE² to the static permittivity. So the permittivity here is too low, by at most 176 × 1.06/23.79² = 0.33, and by less as far as those transitions lie higher.

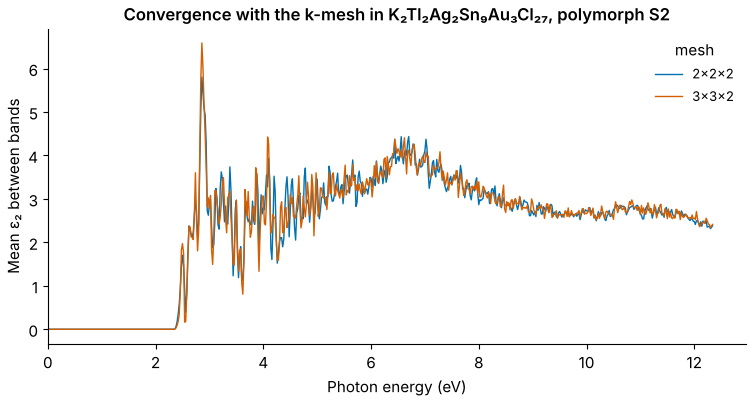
The mean ε₂ of transitions between bands on each k-mesh, as calculated, with no shift and no further smoothing.

#### The gap

The band edges were sought on the finer mesh and in a further run at the held density, at Γ and at the band edges' own points. These are VASP's levels in eV round the gap, where the edges and the least direct gap lie.

```
 k-point     1 :       0.0000    0.0000    0.5000
  band No.  band energies     occupation
    228       0.9884      2.00000
    229       1.1822      2.00000
    230       3.5346      0.00000
    231       3.7318      0.00000
 k-point     2 :       0.0000    0.3333    0.0000
  band No.  band energies     occupation
    228       0.9734      2.00000
    229       1.0701      2.00000
    230       3.5316      0.00000
    231       3.7338      0.00000
```

So r²SCAN+rVV10 has the valence top at (0, 0, 0.5) and the conduction bottom at (0, 0.333, 0), and its gap is 3.5316 − 1.1822 = 2.349 eV. The least direct gap is 2.352 eV, at (0, 0, 0.5).

A semilocal functional tends to make gaps too narrow, so the levels were calculated again in the hybrid HSE06. A gap needs fewer k-points than a spectrum does. It was run at 500 eV on a 2×2×1 mesh, with the band edges' own points added at no weight where the mesh lacks them. r²SCAN was run first with the same settings and no rVV10, to give the starting orbitals and a gap to compare with.

```
 k-point     5 :       0.0000    0.0000    0.5000
  band No.  band energies     occupation
    228       1.0015      2.00000
    229       1.1924      2.00000
    230       3.5577      0.00000
    231       3.7510      0.00000
 k-point     3 :       0.0000    0.5000    0.0000
  band No.  band energies     occupation
    228       0.9729      2.00000
    229       1.0789      2.00000
    230       3.5278      0.00000
    231       3.7576      0.00000
```

Its gap is 3.5278 − 1.1924 = 2.335 eV, and its least direct gap among these few points 2.365 eV. The hybrid then took these settings and cycles.

```
ENCUT = 500
NBANDS = 256
GGA = PE
LHFCALC = True
HFSCREEN = 0.20787
PRECFOCK = Fast
```

```
       N       E                     dE             d eps       ncg     rms          rms(c)
DAV:   1    -0.169748568632E+03   -0.16975E+03   -0.96216E+00  5280   0.156E+01    0.726E+00
DAV:   2    -0.169933957061E+03   -0.18539E+00   -0.14183E+00  6064   0.768E+00    0.589E+00
DAV:   3    -0.169954110039E+03   -0.20153E-01   -0.12042E-01  5232   0.258E+00    0.476E+00
DAV:   4    -0.169959529068E+03   -0.54190E-02   -0.27478E-02  5136   0.118E+00    0.367E+00
DAV:   5    -0.169962067268E+03   -0.25382E-02   -0.56526E-03  2696   0.723E-01    0.275E+00
DAV:   6    -0.169963457386E+03   -0.13901E-02   -0.29767E-03  2208   0.530E-01    0.208E+00
DAV:   7    -0.169964319162E+03   -0.86178E-03   -0.19136E-03  2128   0.574E-01    0.156E+00
DAV:   8    -0.169964913410E+03   -0.59425E-03   -0.20675E-03  2160   0.512E-01    0.118E+00
DAV:   9    -0.169965332279E+03   -0.41887E-03   -0.16293E-03  2000   0.557E-01
   1 F= -.16996533E+03 E0= -.16996533E+03  d E =-.654205E-16
```

These are its levels at every point that was run.

```
 k-point     1 :       0.0000    0.0000    0.0000
  band No.  band energies     occupation
    228       0.6559      2.00000
    229       0.7412      2.00000
    230       3.9025      0.00000
    231       3.9750      0.00000
 k-point     2 :       0.5000    0.0000    0.0000
  band No.  band energies     occupation
    228       0.6326      2.00000
    229       0.7847      2.00000
    230       3.9007      0.00000
    231       4.1659      0.00000
 k-point     3 :       0.0000    0.5000    0.0000
  band No.  band energies     occupation
    228       0.6139      2.00000
    229       0.7536      2.00000
    230       3.7736      0.00000
    231       4.0256      0.00000
 k-point     4 :       0.5000    0.5000    0.0000
  band No.  band energies     occupation
    228       0.6165      2.00000
    229       0.7009      2.00000
    230       3.8467      0.00000
    231       4.1408      0.00000
 k-point     5 :       0.0000    0.0000    0.5000
  band No.  band energies     occupation
    228       0.6167      2.00000
    229       0.8722      1.99988
    230       3.8014      0.00000
    231       4.0191      0.00000
 k-point     6 :       0.0000    0.3333    0.0000
  band No.  band energies     occupation
    228       0.6215      2.00000
    229       0.7514      2.00000
    230       3.8018      0.00000
    231       4.0222      0.00000
```

The valence top lies at (0, 0, 0.5) and the conduction bottom at (0, 0.5, 0), so the gap is 3.7736 − 0.8722 = 2.901 eV. Among these points the least direct gap is 2.929 eV, at (0, 0, 0.5). At the same settings the hybrid thus changes the gap by +0.566 eV. Those settings, with no rVV10, a lower cutoff and fewer points, take the gap from r²SCAN+rVV10's 2.349 to 2.335 eV, which no error bar here covers. Against the gap of the spectrum's own bands, HSE06's lies 2.9014 − 2.3494 = 0.5520 eV higher. Moving all their empty levels up by that puts their least direct gap at 2.352 + 0.552 = 2.90 eV.

For an error bar both were run again on a 1×1×1 mesh. First r²SCAN, then HSE06:

```
 k-point     2 :       0.0000    0.0000    0.5000
  band No.  band energies     occupation
    228       1.0057      2.00000
    229       1.1926      2.00000
    230       3.5590      0.00000
    231       3.7497      0.00000
 k-point     3 :       0.0000    0.3333    0.0000
  band No.  band energies     occupation
    228       0.9889      2.00000
    229       1.0830      2.00000
    230       3.5526      0.00000
    231       3.7535      0.00000
```

```
 k-point     2 :       0.0000    0.0000    0.5000
  band No.  band energies     occupation
    228       0.6075      2.00000
    229       0.8631      1.99998
    230       3.8085      0.00000
    231       4.0269      0.00000
 k-point     3 :       0.0000    0.3333    0.0000
  band No.  band energies     occupation
    228       0.6207      2.00000
    229       0.7483      2.00000
    230       3.8000      0.00000
    231       4.0276      0.00000
```

Here the gaps are 3.5526 − 1.1926 = 2.360 eV and 3.8000 − 0.8631 = 2.937 eV, so the hybrid's change is +0.577 eV. HSE06's gaps on the two meshes differ by |2.9014 − 2.9369| = 0.0355 eV.

Heavy atoms' orbitals make up part of the band edges, so r²SCAN was also run with spinors and spin–orbit coupling, self-consistently on a 2×2×1 mesh with the band edges' own points added. These are the edges without the coupling, and then with it, where each level holds one electron.

```
 k-point     5 :       0.0000    0.0000    0.5000
  band No.  band energies     occupation
    228       1.0015      2.00000
    229       1.1924      2.00000
    230       3.5578      0.00000
    231       3.7510      0.00000
 k-point     3 :       0.0000    0.5000    0.0000
  band No.  band energies     occupation
    228       0.9729      2.00000
    229       1.0790      2.00000
    230       3.5278      0.00000
    231       3.7576      0.00000
```

```
 k-point     5 :       0.0000    0.0000    0.5000
  band No.  band energies     occupation
    455       1.0156      1.00000
    456       1.0156      1.00000
    457       1.2112      1.00000
    458       1.2112      1.00000
    459       3.5525      0.00000
    460       3.5525      0.00000
    461       3.7469      0.00000
    462       3.7469      0.00000
 k-point     3 :       0.0000    0.5000    0.0000
  band No.  band energies     occupation
    455       0.9864      1.00000
    456       0.9864      1.00000
    457       1.0954      1.00000
    458       1.0954      1.00000
    459       3.5216      0.00000
    460       3.5216      0.00000
    461       3.7517      0.00000
    462       3.7517      0.00000
```

The gap goes from 3.5278 − 1.1924 = 2.335 eV to 3.5216 − 1.2112 = 2.310 eV, a change of -0.025 eV. Added to HSE06's gap, that gives 2.88 eV. The spectrum below leaves the coupling out.

#### Which transitions are allowed

A transition's oscillator strength along an axis is f = ΔE |r|² / (ħ²/2m), with r the dipole between its two states, read from VASP's file WAVEDER. It is added up over degenerate levels, for one spin. ħ²/2m is 3.810 eV Å². Here and below, physical constants are CODATA's. V1 is the highest filled band and C1 the lowest empty one. Here a transition counts as allowed if f reaches 0.05 along some axis, as forbidden if it stays under 0.001, and as weak in between. These are the lowest at the points of the further run, among those from at most the 11 highest filled bands to at most the 7 lowest empty ones, with r²SCAN+rVV10's own energies.

At (0, 0, 0.5):

| ΔE (eV) | From | To | r² along x, y, z (Å²) | f along x | f along y | f along z | Kind |
| --- | --- | --- | --- | --- | --- | --- | --- |
| 2.352 | V1 (Cl p 33%, Au d 23%, Sn s 16% and Sn p 12%) | C1 (Sn s 33%, Cl p 25% and Au s 15%) | 0.1269, 0.0281, 0.4008 | 0.0784 | 0.0173 | 0.2475 | allowed |
| 2.546 | V2 (Cl p 35%, Ag d 25%, Sn s 14% and Au d 12%) | C1 (Sn s 33%, Cl p 25% and Au s 15%) | 0.0000, 0.3547, 0.0000 | 0.0000 | 0.2370 | 0.0000 | allowed |
| 2.550 | V1 (Cl p 33%, Au d 23%, Sn s 16% and Sn p 12%) | C2 (Sn s 33%, Cl p 28% and Au s 18%) | 0.2387, 0.0231, 0.5915 | 0.1597 | 0.0155 | 0.3958 | allowed |
| 2.665 | V3 (Ag d 34% and Cl p 33%) | C1 (Sn s 33%, Cl p 25% and Au s 15%) | 0.1149, 0.2714, 0.2166 | 0.0804 | 0.1898 | 0.1515 | allowed |
| 2.743 | V2 (Cl p 35%, Ag d 25%, Sn s 14% and Au d 12%) | C2 (Sn s 33%, Cl p 28% and Au s 18%) | 0.0154, 0.4433, 0.0234 | 0.0111 | 0.3192 | 0.0169 | allowed |
| 2.757 | V4 (Cl p 36%, Sn s 18%, Au d 17% and Sn p 13%) | C1 (Sn s 33%, Cl p 25% and Au s 15%) | 0.1363, 0.0697, 0.1269 | 0.0987 | 0.0505 | 0.0918 | allowed |
| 2.825 | V1 (Cl p 33%, Au d 23%, Sn s 16% and Sn p 12%) | C3 (Sn s 28%, Cl p 26%, Au s 15% and Sn p 11%) | 0.0045, 0.4076, 0.4024 | 0.0033 | 0.3022 | 0.2983 | allowed |
| 2.830 | V5 (Cl p 36%, Au d 15%, Sn s 14%, Ag d 13% and Sn p 11%) | C1 (Sn s 33%, Cl p 25% and Au s 15%) | 0.8033, 0.1078, 0.2822 | 0.5966 | 0.0801 | 0.2096 | allowed |
| 2.862 | V3 (Ag d 34% and Cl p 33%) | C2 (Sn s 33%, Cl p 28% and Au s 18%) | 0.0560, 0.0055, 0.0007 | 0.0421 | 0.0041 | 0.0005 | weak |
| 2.899 | V6 (Cl p 41%, Sn s 19% and Ag d 17%) | C1 (Sn s 33%, Cl p 25% and Au s 15%) | 0.0821, 0.0331, 0.0245 | 0.0625 | 0.0252 | 0.0186 | allowed |
| 2.954 | V4 (Cl p 36%, Sn s 18%, Au d 17% and Sn p 13%) | C2 (Sn s 33%, Cl p 28% and Au s 18%) | 0.5054, 0.0724, 0.2748 | 0.3919 | 0.0562 | 0.2131 | allowed |
| 2.981 | V7 (Cl p 37%, Ag d 27% and Au d 13%) | C1 (Sn s 33%, Cl p 25% and Au s 15%) | 0.3511, 0.0699, 0.1899 | 0.2747 | 0.0547 | 0.1485 | allowed |

At (0, 0.333, 0):

| ΔE (eV) | From | To | r² along x, y, z (Å²) | f along x | f along y | f along z | Kind |
| --- | --- | --- | --- | --- | --- | --- | --- |
| 2.462 | V1 (Cl p 35%, Au d 19%, Sn s 16% and Sn p 11%) | C1 (Sn s 32%, Cl p 26% and Au s 15%) | 0.4323, 0.1914, 0.0433 | 0.2793 | 0.1236 | 0.0279 | allowed |
| 2.558 | V2 (Cl p 33%, Ag d 21%, Sn s 14% and Au d 14%) | C1 (Sn s 32%, Cl p 26% and Au s 15%) | 0.1897, 0.0380, 0.1056 | 0.1274 | 0.0255 | 0.0709 | allowed |
| 2.646 | V3 (Cl p 33%, Ag d 25%, Au d 13% and Sn s 12%) | C1 (Sn s 32%, Cl p 26% and Au s 15%) | 0.0652, 0.3117, 0.0152 | 0.0453 | 0.2164 | 0.0106 | allowed |
| 2.664 | V1 (Cl p 35%, Au d 19%, Sn s 16% and Sn p 11%) | C2 (Sn s 34%, Cl p 29% and Au s 17%) | 0.2843, 0.1751, 0.0925 | 0.1987 | 0.1224 | 0.0647 | allowed |
| 2.727 | V4 (Cl p 33%, Au d 18%, Sn s 17% and Sn p 13%) | C1 (Sn s 32%, Cl p 26% and Au s 15%) | 0.0125, 0.2528, 0.5132 | 0.0089 | 0.1810 | 0.3673 | allowed |
| 2.760 | V2 (Cl p 33%, Ag d 21%, Sn s 14% and Au d 14%) | C2 (Sn s 34%, Cl p 29% and Au s 17%) | 0.0602, 0.1738, 0.1924 | 0.0436 | 0.1259 | 0.1394 | allowed |
| 2.799 | V5 (Cl p 41%, Sn s 17% and Ag d 16%) | C1 (Sn s 32%, Cl p 26% and Au s 15%) | 0.1482, 0.1218, 0.0890 | 0.1089 | 0.0895 | 0.0654 | allowed |
| 2.848 | V3 (Cl p 33%, Ag d 25%, Au d 13% and Sn s 12%) | C2 (Sn s 34%, Cl p 29% and Au s 17%) | 0.3645, 0.0810, 0.0248 | 0.2725 | 0.0605 | 0.0185 | allowed |
| 2.869 | V1 (Cl p 35%, Au d 19%, Sn s 16% and Sn p 11%) | C3 (Sn s 28%, Cl p 25%, Au s 15% and Sn p 11%) | 0.0731, 0.5788, 0.1793 | 0.0551 | 0.4359 | 0.1350 | allowed |
| 2.919 | V6 (Cl p 39%, Ag d 16%, Sn s 15%, Sn p 11% and Au d 11%) | C1 (Sn s 32%, Cl p 26% and Au s 15%) | 0.2122, 0.1232, 0.0774 | 0.1626 | 0.0944 | 0.0593 | allowed |
| 2.929 | V4 (Cl p 33%, Au d 18%, Sn s 17% and Sn p 13%) | C2 (Sn s 34%, Cl p 29% and Au s 17%) | 0.1869, 0.0029, 0.2836 | 0.1437 | 0.0022 | 0.2181 | allowed |
| 2.966 | V2 (Cl p 33%, Ag d 21%, Sn s 14% and Au d 14%) | C3 (Sn s 28%, Cl p 25%, Au s 15% and Sn p 11%) | 0.1927, 0.5210, 0.0335 | 0.1500 | 0.4056 | 0.0261 | allowed |

At Γ:

| ΔE (eV) | From | To | r² along x, y, z (Å²) | f along x | f along y | f along z | Kind |
| --- | --- | --- | --- | --- | --- | --- | --- |
| 2.545 | V1 (Cl p 33%, Ag d 25%, Sn s 13% and Au d 12%) | C1 (Sn s 34%, Cl p 29% and Au s 15%) | 0.1365, 0.0027, 0.0151 | 0.0912 | 0.0018 | 0.0101 | allowed |
| 2.599 | V1 (Cl p 33%, Ag d 25%, Sn s 13% and Au d 12%) | C2 (Sn s 34%, Cl p 27% and Au s 18%) | 0.0000, 0.0364, 0.3365 | 0.0000 | 0.0249 | 0.2295 | allowed |
| 2.619 | V2 (Cl p 34%, Au d 21%, Sn s 16% and Sn p 10%) | C1 (Sn s 34%, Cl p 29% and Au s 15%) | 0.5335, 0.0650, 0.1145 | 0.3667 | 0.0447 | 0.0787 | allowed |
| 2.673 | V2 (Cl p 34%, Au d 21%, Sn s 16% and Sn p 10%) | C2 (Sn s 34%, Cl p 27% and Au s 18%) | 0.0924, 0.4918, 0.0289 | 0.0648 | 0.3450 | 0.0203 | allowed |
| 2.759 | V3 (Cl p 34%, Ag d 17%, Au d 16%, Sn s 13% and Sn p 10%) | C1 (Sn s 34%, Cl p 29% and Au s 15%) | 0.1963, 0.3413, 0.0003 | 0.1421 | 0.2472 | 0.0002 | allowed |
| 2.813 | V3 (Cl p 34%, Ag d 17%, Au d 16%, Sn s 13% and Sn p 10%) | C2 (Sn s 34%, Cl p 27% and Au s 18%) | 0.4518, 0.0219, 0.1210 | 0.3336 | 0.0162 | 0.0893 | allowed |
| 2.872 | V4 (Cl p 35%, Sn s 15%, Au d 14%, Ag d 13% and Sn p 12%) | C1 (Sn s 34%, Cl p 29% and Au s 15%) | 0.1185, 0.0279, 0.0469 | 0.0893 | 0.0210 | 0.0353 | allowed |
| 2.925 | V4 (Cl p 35%, Sn s 15%, Au d 14%, Ag d 13% and Sn p 12%) | C2 (Sn s 34%, Cl p 27% and Au s 18%) | 0.2753, 0.0940, 0.1911 | 0.2114 | 0.0722 | 0.1468 | allowed |
| 2.943 | V5 (Cl p 39%, Ag d 19% and Sn s 17%) | C1 (Sn s 34%, Cl p 29% and Au s 15%) | 0.0140, 0.0115, 0.0405 | 0.0109 | 0.0089 | 0.0313 | weak |
| 2.956 | V1 (Cl p 33%, Ag d 25%, Sn s 13% and Au d 12%) | C3 (Sn s 27%, Cl p 25%, Au s 16% and Sn p 11%) | 0.2102, 0.5415, 0.1811 | 0.1631 | 0.4202 | 0.1405 | allowed |
| 2.984 | V6 (Cl p 39%, Ag d 19% and Sn s 14%) | C1 (Sn s 34%, Cl p 29% and Au s 15%) | 0.0952, 0.1749, 0.0034 | 0.0746 | 0.1370 | 0.0027 | allowed |
| 2.997 | V5 (Cl p 39%, Ag d 19% and Sn s 17%) | C2 (Sn s 34%, Cl p 27% and Au s 18%) | 0.0133, 0.0139, 0.0051 | 0.0104 | 0.0110 | 0.0040 | weak |

The lowest transition, at (0, 0, 0.5), goes from Cl p 33%, Au d 23%, Sn s 16% and Sn p 12% to Sn s 33%, Cl p 25% and Au s 15%. It is allowed, with f = 0.247 along z.

#### The spectrum

These are rows of VASP's imaginary part, every 0.1 eV and then every 0.5, on the 3×3×2 mesh, from just under the gap, before any shift.

```
  frequency dependent IMAGINARY DIELECTRIC FUNCTION (independent particle, no local field effects) density-density
     E(ev)      X         Y         Z        XY        YZ        ZX
    2.100000    0.000000    0.000000    0.000000    0.000000    0.000000    0.000000
    2.200000    0.000000    0.000000    0.000000    0.000000    0.000000    0.000000
    2.300000    0.000000    0.000000    0.000000    0.000000    0.000000    0.000000
    2.400000    0.145297    0.029600    0.094642    0.054992    0.016165    0.039431
    2.500000    3.778942    1.006331    0.879364    1.638660   -0.137910   -0.136061
    2.600000    1.477337    1.275273    2.228148    0.159797   -0.237813   -1.100247
    2.700000    1.750121    1.867688    2.522069   -0.303931   -0.415995   -0.020200
    2.800000    1.558928    2.655888    1.905088    0.053066    1.434551    0.355498
    2.900000    3.982403    7.098112    4.524045    1.013858    3.900576   -0.412371
    3.000000    2.813803    3.272403    1.846777    0.882943    1.011055    0.231302
    3.100000    3.890293    3.965129    2.642906    1.056029    1.033278    0.592873
    3.200000    3.574320    3.131020    1.157667    0.240823    1.352501    0.015359
    3.300000    4.565727    2.969463    0.731316    1.280597    0.838224    0.362035
    3.400000    0.855561    5.660305    0.339625   -0.343272   -0.389290    0.022820
    3.500000    1.859779    5.897011    1.626430   -0.846673    0.424963   -0.088232
    3.600000    1.166704    1.200628    0.693124   -0.335444   -0.021193    0.028940
    3.700000    3.591740    2.053664    2.019267    0.280710    0.312272   -1.189269
    3.800000    4.379565    1.748154    2.078922   -0.224569   -0.262083    0.476032
    3.900000    1.590464    1.774227    1.324583    0.054123    0.277296   -0.418207
    4.000000    3.478191    2.612655    3.373137   -0.135658   -0.085309    1.299798
    4.100000    4.255682    2.937217    4.880187   -0.026171   -0.580215    2.496014
    4.200000    2.559301    2.020536    2.802901   -0.282932   -0.679201    0.934543
    4.300000    1.898910    1.465199    2.434456    0.154937   -0.108841   -0.150968
    4.400000    2.099420    3.037961    3.057810   -0.293185   -0.591129   -0.183633
    4.500000    3.697980    3.523694    2.946374   -0.767349   -0.140464   -0.178024
    4.600000    3.242851    2.127632    2.206784   -0.606059    0.152056   -0.358487
    4.700000    2.277107    2.174471    2.318317    0.028637   -0.234841    0.111743
    4.800000    2.870554    2.771687    2.400472   -0.477088   -0.088159    0.155673
    4.900000    3.169610    4.176496    3.191992   -0.613762   -0.136269   -0.160474
    5.000000    2.738282    3.589674    2.937102   -0.126988    0.052981   -0.508913
    5.100000    2.425342    3.690601    3.263560   -0.323647   -0.279777   -0.352666
    5.200000    2.551706    3.086942    3.124981   -0.055152   -0.498339   -0.021444
    5.300000    3.471605    3.241258    3.907104    0.257458   -0.533154   -0.478582
    5.400000    3.063354    2.808938    3.402231    0.057023   -0.368176   -0.314417
    5.500000    2.760759    3.510118    3.809015   -0.434195   -0.815840    0.054853
    5.600000    3.520021    3.628108    3.832205   -0.511756   -0.564349    0.158625
    5.700000    3.272413    3.074323    4.110397   -0.095328   -0.663682    0.250829
    5.800000    2.951666    2.961462    3.242980   -0.289610   -0.233844   -0.173664
    5.900000    2.926967    3.178182    3.685843   -0.247248    0.273635   -0.091842
    6.000000    2.957301    3.354516    3.574405   -0.525463    0.109162    0.081147
    6.100000    3.899087    4.130417    4.578249    0.091722   -0.219821   -0.531637
    6.200000    3.199855    3.324481    3.936929   -0.187517   -0.109310    0.008990
    6.300000    3.766759    3.966963    4.526798   -0.505269    0.201409    0.014568
    6.400000    4.120169    3.800721    4.654118   -0.245240    0.026927   -0.208348
    6.500000    3.744669    4.217068    4.236924   -0.109005    0.045298   -0.199201
    6.600000    3.756351    4.420732    4.282407   -0.250796   -0.188064   -0.253476
    6.700000    4.007041    4.220285    4.119140   -0.369384    0.082102   -0.330560
    6.800000    4.124732    3.949801    4.712940   -0.196674    0.022451   -0.259051
    6.900000    3.976095    3.852699    3.699922   -0.120835   -0.050670   -0.076035
    7.000000    3.577113    3.750561    3.709115   -0.393384   -0.141563   -0.146082
    7.100000    2.980966    3.503516    3.586908    0.032211   -0.219732   -0.173986
    7.200000    3.641705    3.611980    3.489053    0.055198   -0.185956    0.099635
    7.300000    4.079111    3.883681    3.419623    0.026362    0.313492    0.016530
    7.400000    3.165444    3.632712    3.057316    0.121229    0.263098    0.277080
    7.500000    3.337094    3.239744    3.398312    0.346822   -0.095801    0.263530
    7.600000    3.927867    3.791367    3.518612    0.192443   -0.183822    0.420386
    7.700000    3.345818    3.468140    3.058416   -0.083070    0.013890   -0.018960
    7.800000    3.371535    3.008008    3.010260    0.028890   -0.259936    0.101255
    7.900000    3.323239    3.424917    3.038346    0.058963   -0.119321    0.134129
    8.000000    3.265869    3.466462    3.743432    0.340822   -0.052079    0.074440
    8.100000    3.001748    3.420728    3.386439    0.337870   -0.128787    0.012425
    8.200000    3.143951    2.865684    3.130065   -0.021765   -0.070527    0.140539
    8.300000    2.784240    2.996237    2.918352    0.025849   -0.162556    0.087298
    8.400000    2.800161    2.531523    2.968305   -0.053110   -0.019504   -0.169314
    8.500000    2.821659    2.567499    2.581899    0.147664   -0.137022   -0.188961
    8.600000    3.083479    2.828423    3.098445    0.133555   -0.232425   -0.057204
    8.700000    3.081676    2.700886    2.857325    0.103986   -0.136418   -0.051888
    8.800000    2.702813    2.609969    2.628029    0.031648   -0.060671    0.017179
    8.900000    2.987687    2.768042    3.000817    0.187186   -0.266701   -0.053635
    9.000000    3.016960    2.972633    2.891297    0.051851   -0.073010   -0.271992
    9.100000    2.753761    2.800041    2.615931    0.047070   -0.230119   -0.092530
    9.200000    2.669452    2.791767    2.786425    0.032502   -0.089829   -0.123050
    9.300000    2.413179    2.731361    2.698605   -0.051762   -0.105480   -0.133721
    9.400000    2.483640    2.489792    2.795047    0.168687    0.048025    0.021700
    9.500000    2.455274    2.815348    2.571277    0.161954   -0.050547    0.036457
    9.600000    2.537215    2.696934    3.040196    0.147137   -0.132236    0.058220
    9.700000    2.461429    2.619147    2.883154    0.119370    0.025327    0.020498
    9.800000    2.617737    2.487982    2.794754    0.117158   -0.089536    0.035260
    9.900000    2.316600    2.656738    2.965269    0.080530    0.134810    0.143757
   10.000000    2.358782    2.570775    2.938416   -0.134622    0.154104    0.144233
   10.100000    2.478290    2.495553    2.891801   -0.052574    0.090784    0.123964
   10.200000    2.494735    2.508353    2.802594   -0.022576    0.187776   -0.019062
   10.300000    2.409830    2.720918    2.775014    0.018021    0.181609    0.056866
   10.400000    2.522631    2.651632    2.597772    0.046451    0.115092    0.177460
   10.500000    2.420841    2.513473    2.563288    0.092951    0.064394    0.085670
   10.600000    2.681636    2.874555    3.028067   -0.021375    0.133506    0.149045
   10.700000    2.748640    2.811967    3.031812   -0.103302    0.296596    0.023847
   10.800000    3.007021    2.893617    2.953289   -0.143002   -0.039777   -0.030443
   10.900000    2.804366    2.704406    2.812409   -0.071901    0.153056   -0.009647
   11.000000    2.526394    2.408147    2.804411   -0.114866   -0.032621    0.002716
   11.100000    2.570702    2.628594    2.727341    0.067735   -0.036061    0.035832
   11.200000    2.847082    2.696429    2.832149   -0.175307    0.057338   -0.149071
   11.300000    2.458043    2.633976    2.458212    0.009887   -0.046005    0.063680
   11.400000    2.565822    2.597111    2.693134   -0.010573    0.059171   -0.040819
   11.500000    2.579702    2.485918    2.464908   -0.014169    0.072139    0.009302
   11.600000    2.621890    2.618061    2.554478   -0.130135    0.135536   -0.133085
   11.700000    2.743443    2.616955    2.530738   -0.033048    0.079577   -0.092570
   11.800000    2.655757    2.504990    2.340250    0.018836    0.029385   -0.104444
   11.900000    2.526255    2.546485    2.626428   -0.070951    0.131364   -0.085008
   12.000000    2.740556    2.568846    2.551440   -0.007329    0.020584    0.016674
   12.100000    2.337139    2.366532    2.275942   -0.092368    0.045207   -0.077825
   12.200000    2.496747    2.562043    2.343408   -0.043803   -0.119602    0.102885
   12.300000    2.281134    2.297125    2.179545    0.079515   -0.162532   -0.097291
   12.500000    2.212741    2.229728    2.121484    0.007898   -0.057505   -0.049899
   13.000000    2.055630    2.088810    1.979534   -0.044448   -0.074181    0.031616
   13.500000    1.848295    1.916023    1.786248    0.083519   -0.092751    0.026252
   14.000000    1.698403    1.626948    1.730502    0.031572    0.038932   -0.001034
   14.500000    1.612536    1.565621    1.638318    0.108336    0.004485   -0.025516
   15.000000    1.655385    1.529878    1.354848    0.108316    0.009354    0.065741
   15.500000    1.242560    1.189658    1.131456    0.009247    0.069060    0.000505
   16.000000    1.100848    1.207700    1.251688   -0.002043    0.006653   -0.013872
   16.500000    0.993337    0.873377    0.934538   -0.001013    0.018496    0.011470
   17.000000    0.896665    0.882418    0.854832   -0.007084   -0.001532    0.000721
   17.500000    0.903189    0.868764    0.861959    0.019848    0.011960    0.018438
   18.000000    0.852966    0.766345    0.808786    0.019183    0.009286    0.001439
   18.500000    0.760579    0.711284    0.695400   -0.019567   -0.021635    0.009228
   19.000000    0.658204    0.639997    0.668431   -0.002182    0.011198   -0.016515
   19.500000    0.600605    0.650152    0.627198    0.015163    0.002168    0.012713
   20.000000    0.658864    0.579533    0.595735    0.016505    0.017471    0.025687
   20.500000    0.647029    0.585106    0.649988   -0.016593   -0.023466    0.021987
   21.000000    0.585825    0.615220    0.658084    0.042510    0.024600   -0.008506
   21.500000    0.584778    0.626403    0.640887   -0.002667    0.021719   -0.022151
   22.000000    0.531829    0.463391    0.509963    0.005175    0.002801    0.005346
   22.500000    0.445421    0.425216    0.403828   -0.003468   -0.002358   -0.012295
   23.000000    0.409014    0.401055    0.401397    0.006791   -0.028633    0.022937
   23.500000    0.350961    0.375754    0.355793    0.006430    0.012430   -0.011919
```

Every transition under 30 eV was moved up by the 0.552 eV that brings the gap to HSE06's, with its dipole kept, and ε₁ was found again. That takes the mean static permittivity from 4.51 to 4.21, with principal values from 4.02 to 4.33.

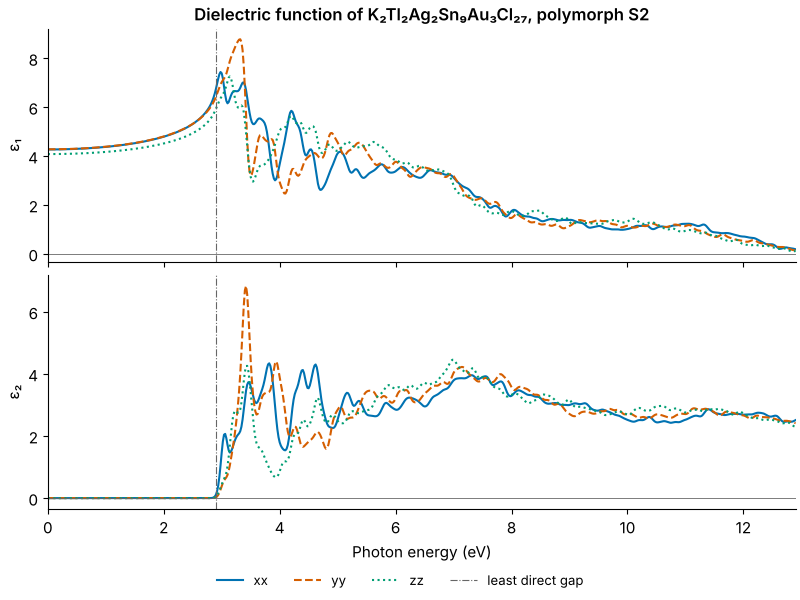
The real (top) and imaginary (bottom) diagonal parts of the dielectric tensor from independent transitions in r²SCAN+rVV10, moved up by 0.55 eV to HSE06's gap, smoothed by 0.05 eV.

The table gives the tensor that results, in the axes above, each value as a mean over 0.02 eV. The complex index is n + ik = √ε, the absorption coefficient is α = 4πk/λ, and the reflectance face on is |(√ε − 1)/(√ε + 1)|². In the table n, k and α are those of the mean of the tensor's diagonal, and R is the mean over its three principal polarisations.

| Energy (eV) | ε₁ xx | ε₁ yy | ε₁ zz | ε₁ xy | ε₁ xz | ε₁ yz | ε₂ xx | ε₂ yy | ε₂ zz | ε₂ xy | ε₂ xz | ε₂ yz | n | k | α (1/µm) | R (%) |
| --- | --- | --- | --- | --- | --- | --- | --- | --- | --- | --- | --- | --- | --- | --- | --- | --- |
| 0.0 | 4.27 | 4.27 | 4.08 | 0.01 | 0.02 | 0.12 | 0.00 | 0.00 | 0.00 | 0.00 | 0.00 | 0.00 | 2.051 | 0.000 | 0.00 | 11.9 |
| 0.5 | 4.29 | 4.30 | 4.10 | 0.01 | 0.02 | 0.12 | 0.00 | 0.00 | 0.00 | 0.00 | 0.00 | 0.00 | 2.057 | 0.000 | 0.00 | 11.9 |
| 1.0 | 4.37 | 4.38 | 4.17 | 0.01 | 0.02 | 0.13 | 0.00 | 0.00 | 0.00 | 0.00 | 0.00 | 0.00 | 2.075 | 0.000 | 0.00 | 12.2 |
| 1.5 | 4.52 | 4.53 | 4.29 | 0.02 | 0.02 | 0.15 | 0.00 | 0.00 | 0.00 | 0.00 | 0.00 | 0.00 | 2.109 | 0.000 | 0.00 | 12.7 |
| 2.0 | 4.79 | 4.80 | 4.51 | 0.03 | 0.02 | 0.19 | 0.00 | 0.00 | 0.00 | 0.00 | 0.00 | 0.00 | 2.168 | 0.000 | 0.00 | 13.6 |
| 2.1 | 4.86 | 4.87 | 4.57 | 0.04 | 0.02 | 0.21 | 0.00 | 0.00 | 0.00 | 0.00 | 0.00 | 0.00 | 2.184 | 0.000 | 0.00 | 13.8 |
| 2.2 | 4.95 | 4.96 | 4.64 | 0.05 | 0.02 | 0.22 | 0.00 | 0.00 | 0.00 | 0.00 | 0.00 | 0.00 | 2.203 | 0.000 | 0.00 | 14.1 |
| 2.3 | 5.05 | 5.06 | 4.72 | 0.05 | 0.02 | 0.24 | 0.00 | 0.00 | 0.00 | 0.00 | 0.00 | 0.00 | 2.224 | 0.000 | 0.00 | 14.4 |
| 2.4 | 5.17 | 5.17 | 4.82 | 0.06 | 0.02 | 0.26 | 0.00 | 0.00 | 0.00 | 0.00 | 0.00 | 0.00 | 2.248 | 0.000 | 0.00 | 14.7 |
| 2.5 | 5.31 | 5.31 | 4.93 | 0.08 | 0.02 | 0.28 | 0.00 | 0.00 | 0.00 | 0.00 | 0.00 | 0.00 | 2.277 | 0.000 | 0.00 | 15.2 |
| 2.6 | 5.48 | 5.48 | 5.07 | 0.10 | 0.02 | 0.31 | 0.00 | 0.00 | 0.00 | 0.00 | 0.00 | 0.00 | 2.311 | 0.000 | 0.00 | 15.7 |
| 2.7 | 5.71 | 5.68 | 5.24 | 0.13 | 0.01 | 0.35 | 0.00 | 0.00 | 0.00 | 0.00 | 0.00 | 0.00 | 2.355 | 0.000 | 0.00 | 16.3 |
| 2.8 | 6.03 | 5.96 | 5.49 | 0.18 | 0.00 | 0.40 | 0.00 | 0.00 | 0.00 | 0.00 | 0.00 | 0.00 | 2.413 | 0.000 | 0.00 | 17.1 |
| 2.9 | 6.62 | 6.37 | 5.88 | 0.32 | -0.01 | 0.47 | 0.00 | 0.00 | 0.00 | 0.00 | 0.00 | 0.00 | 2.508 | 0.000 | 0.00 | 18.4 |
| 3.0 | 8.45 | 7.27 | 6.60 | 0.96 | -0.15 | 0.50 | 1.02 | 0.25 | 0.45 | 0.43 | 0.14 | 0.05 | 2.730 | 0.105 | 3.20 | 21.4 |
| 3.1 | 5.02 | 7.30 | 6.97 | -0.90 | -0.33 | 0.76 | 0.26 | 0.11 | 0.13 | 0.09 | -0.09 | -0.03 | 2.536 | 0.033 | 1.05 | 18.6 |
| 3.2 | 6.50 | 7.85 | 6.55 | -0.39 | 0.82 | 1.01 | 1.80 | 1.70 | 3.30 | -0.14 | -1.07 | -0.36 | 2.674 | 0.424 | 13.76 | 22.3 |
| 3.3 | 6.07 | 8.14 | 5.53 | 0.63 | 0.59 | 2.77 | 2.60 | 4.05 | 2.88 | -0.99 | 0.35 | 0.59 | 2.635 | 0.602 | 20.15 | 21.8 |
| 3.4 | 7.54 | 8.11 | 6.08 | 0.86 | -0.07 | 1.89 | 3.86 | 9.25 | 5.14 | 1.79 | 0.82 | 5.25 | 2.890 | 1.053 | 36.27 | 27.1 |
| 3.5 | 4.98 | 2.69 | 2.52 | 0.01 | 0.45 | -1.98 | 3.67 | 2.94 | 3.45 | -0.69 | -0.22 | 1.20 | 2.022 | 0.830 | 29.44 | 20.7 |
| 3.6 | 5.21 | 3.78 | 3.18 | -0.27 | 0.33 | -0.73 | 2.52 | 1.33 | 1.24 | -0.25 | -0.53 | 0.36 | 2.056 | 0.413 | 15.07 | 13.5 |
| 3.7 | 5.11 | 4.52 | 3.43 | -0.66 | -0.17 | -0.59 | 3.41 | 3.63 | 1.53 | 1.27 | 1.06 | 1.41 | 2.186 | 0.654 | 24.52 | 18.4 |
| 3.8 | 5.10 | 4.46 | 3.79 | -0.26 | -0.10 | -1.20 | 5.13 | 3.87 | 1.18 | -0.59 | -0.42 | 1.19 | 2.242 | 0.757 | 29.17 | 19.7 |
| 3.9 | 2.68 | 5.93 | 4.32 | -0.97 | 0.08 | -1.49 | 4.38 | 3.98 | 0.79 | 1.65 | 0.15 | 0.79 | 2.190 | 0.697 | 27.54 | 19.8 |
| 4.0 | 3.83 | 2.94 | 5.22 | -1.14 | 0.14 | -0.67 | 1.68 | 2.17 | 0.64 | -0.20 | 0.08 | 0.06 | 2.033 | 0.368 | 14.91 | 13.6 |
| 4.1 | 4.83 | 2.44 | 4.95 | -0.35 | 0.19 | -0.91 | 1.36 | 1.97 | 1.24 | -0.55 | -0.26 | 0.18 | 2.052 | 0.371 | 15.41 | 13.7 |
| 4.2 | 6.97 | 4.11 | 6.52 | 0.34 | -0.27 | -0.60 | 2.71 | 1.95 | 1.95 | -0.33 | -0.07 | -0.18 | 2.463 | 0.447 | 19.03 | 19.0 |
| 4.3 | 4.86 | 2.61 | 5.18 | -0.93 | 1.20 | -0.98 | 3.02 | 2.43 | 1.74 | 0.59 | 0.18 | 0.37 | 2.129 | 0.562 | 24.51 | 16.7 |
| 4.4 | 4.76 | 3.78 | 5.88 | -0.21 | 1.00 | -0.32 | 4.44 | 1.27 | 3.19 | -0.88 | 1.65 | -0.44 | 2.286 | 0.649 | 28.95 | 18.0 |
| 4.5 | 5.22 | 3.95 | 5.66 | -0.26 | 0.92 | -0.78 | 3.68 | 1.75 | 1.87 | 0.22 | 0.58 | 0.45 | 2.287 | 0.532 | 24.25 | 17.4 |
| 4.6 | 4.65 | 4.37 | 5.81 | -0.21 | 0.59 | -0.92 | 4.45 | 1.57 | 1.87 | 0.25 | 0.87 | -0.01 | 2.296 | 0.573 | 26.70 | 18.2 |
| 4.7 | 2.37 | 4.05 | 3.76 | -0.63 | -0.93 | -0.79 | 2.69 | 1.77 | 2.29 | 0.17 | 0.89 | -0.16 | 1.932 | 0.583 | 27.75 | 15.3 |
| 4.8 | 2.42 | 4.11 | 3.95 | -0.29 | -1.49 | -0.27 | 2.42 | 1.22 | 1.96 | -0.17 | 0.03 | -0.08 | 1.931 | 0.484 | 23.54 | 13.8 |
| 4.9 | 3.06 | 5.07 | 4.00 | -0.81 | -0.62 | -0.47 | 2.53 | 2.52 | 2.90 | -0.10 | 0.02 | -0.55 | 2.106 | 0.629 | 31.24 | 16.3 |
| 5.0 | 4.22 | 4.58 | 3.89 | -0.73 | -0.43 | 0.08 | 2.42 | 2.63 | 2.08 | -0.55 | -0.35 | -0.10 | 2.131 | 0.558 | 28.27 | 15.5 |
| 5.1 | 4.37 | 3.37 | 4.16 | -0.06 | -0.26 | 0.16 | 3.41 | 2.75 | 2.42 | -0.74 | -0.15 | -0.21 | 2.104 | 0.679 | 35.09 | 16.6 |
| 5.2 | 3.34 | 4.48 | 4.69 | 0.38 | -0.02 | -0.37 | 3.87 | 2.85 | 3.06 | -0.64 | 0.22 | -0.24 | 2.175 | 0.750 | 39.50 | 18.7 |
| 5.3 | 3.71 | 4.43 | 4.17 | -0.18 | -0.26 | -0.27 | 3.05 | 2.62 | 3.22 | -0.12 | -0.08 | -0.06 | 2.141 | 0.692 | 37.18 | 17.3 |
| 5.4 | 2.80 | 4.40 | 4.23 | -0.03 | -0.57 | -0.22 | 3.02 | 2.91 | 2.73 | -0.36 | 0.33 | -0.04 | 2.073 | 0.696 | 38.10 | 16.9 |
| 5.5 | 3.33 | 4.30 | 4.51 | 0.33 | -0.60 | -0.30 | 2.02 | 2.89 | 2.45 | -0.14 | -0.32 | 0.01 | 2.096 | 0.586 | 32.66 | 15.5 |
| 5.6 | 3.52 | 4.13 | 4.82 | 0.10 | -0.27 | -0.57 | 2.73 | 3.32 | 2.77 | -0.07 | -0.34 | -0.29 | 2.151 | 0.683 | 38.79 | 17.2 |
| 5.7 | 3.51 | 3.60 | 4.32 | 0.13 | -0.06 | -0.50 | 2.65 | 2.95 | 3.49 | -0.06 | -0.07 | -0.48 | 2.083 | 0.727 | 41.98 | 16.8 |
| 5.8 | 3.65 | 3.48 | 4.31 | 0.15 | -0.47 | -0.24 | 2.99 | 3.20 | 3.18 | 0.13 | -0.40 | -0.56 | 2.092 | 0.747 | 43.93 | 17.2 |
| 5.9 | 3.38 | 3.55 | 3.99 | -0.29 | 0.11 | -0.01 | 2.75 | 3.14 | 3.62 | 0.07 | -0.17 | -0.48 | 2.057 | 0.771 | 46.08 | 17.2 |
| 6.0 | 3.27 | 3.92 | 3.84 | -0.57 | 0.10 | -0.13 | 2.85 | 3.23 | 3.50 | -0.22 | -0.23 | -0.31 | 2.067 | 0.772 | 46.97 | 17.3 |
| 6.1 | 3.51 | 3.25 | 3.50 | -0.16 | 0.06 | 0.19 | 2.79 | 3.23 | 3.38 | -0.49 | -0.19 | -0.62 | 2.007 | 0.780 | 48.23 | 16.9 |
| 6.2 | 3.45 | 3.53 | 3.87 | 0.21 | 0.10 | 0.16 | 3.26 | 3.87 | 3.38 | -0.35 | -0.02 | -0.28 | 2.080 | 0.843 | 52.96 | 18.5 |
| 6.3 | 3.22 | 3.32 | 3.43 | -0.04 | -0.10 | 0.48 | 3.35 | 3.10 | 3.36 | -0.12 | 0.01 | -0.31 | 1.999 | 0.819 | 52.27 | 17.4 |
| 6.4 | 3.03 | 3.48 | 3.67 | -0.03 | -0.11 | 0.48 | 3.24 | 3.13 | 3.69 | -0.21 | -0.18 | -0.14 | 2.020 | 0.829 | 53.80 | 17.7 |
| 6.5 | 3.20 | 3.50 | 3.45 | -0.03 | 0.02 | 0.09 | 2.84 | 3.34 | 3.78 | -0.36 | -0.31 | 0.23 | 2.015 | 0.824 | 54.30 | 17.5 |
| 6.6 | 3.61 | 3.67 | 3.70 | 0.32 | -0.21 | -0.10 | 3.17 | 3.67 | 3.61 | -0.22 | -0.06 | 0.03 | 2.087 | 0.835 | 55.83 | 18.4 |
| 6.7 | 3.42 | 3.30 | 3.49 | -0.12 | 0.02 | 0.13 | 3.28 | 3.64 | 3.43 | -0.07 | -0.08 | -0.01 | 2.031 | 0.849 | 57.67 | 18.0 |
| 6.8 | 3.36 | 3.38 | 3.29 | -0.10 | -0.10 | 0.21 | 3.62 | 4.05 | 4.10 | -0.17 | -0.09 | -0.03 | 2.062 | 0.951 | 65.55 | 19.8 |
| 6.9 | 3.22 | 3.11 | 3.30 | 0.03 | -0.04 | 0.12 | 3.38 | 3.50 | 4.01 | -0.15 | -0.24 | 0.09 | 2.007 | 0.904 | 63.23 | 18.6 |
| 7.0 | 3.17 | 3.12 | 2.72 | 0.07 | 0.02 | 0.06 | 3.88 | 4.29 | 4.76 | -0.39 | -0.04 | 0.27 | 2.032 | 1.060 | 75.22 | 21.2 |
| 7.1 | 2.93 | 2.76 | 2.47 | 0.13 | -0.09 | -0.04 | 3.88 | 4.10 | 4.08 | -0.42 | -0.15 | 0.08 | 1.946 | 1.033 | 74.32 | 20.2 |
| 7.2 | 2.63 | 2.14 | 2.19 | 0.29 | 0.11 | 0.08 | 3.64 | 4.05 | 3.74 | -0.37 | -0.13 | 0.03 | 1.841 | 1.035 | 75.52 | 19.6 |
| 7.3 | 2.68 | 2.28 | 2.62 | 0.26 | 0.05 | -0.09 | 3.94 | 3.83 | 3.96 | -0.28 | -0.01 | -0.03 | 1.894 | 1.032 | 76.32 | 19.8 |
| 7.4 | 2.28 | 2.09 | 1.72 | 0.32 | 0.13 | -0.09 | 3.62 | 3.60 | 3.71 | 0.05 | -0.03 | -0.02 | 1.761 | 1.035 | 77.62 | 19.1 |
| 7.5 | 2.23 | 2.35 | 2.06 | 0.00 | 0.11 | -0.04 | 4.05 | 3.73 | 4.07 | -0.29 | 0.11 | -0.04 | 1.836 | 1.076 | 81.77 | 20.2 |
| 7.6 | 1.83 | 1.96 | 1.61 | 0.55 | 0.21 | -0.06 | 4.29 | 3.85 | 3.81 | -0.59 | -0.12 | 0.14 | 1.757 | 1.133 | 87.28 | 21.1 |
| 7.7 | 2.18 | 2.21 | 1.66 | 0.46 | 0.17 | 0.09 | 3.83 | 3.66 | 3.44 | -0.12 | -0.11 | -0.04 | 1.758 | 1.036 | 80.86 | 19.2 |
| 7.8 | 2.05 | 2.03 | 1.66 | 0.49 | 0.14 | 0.21 | 3.63 | 4.15 | 3.52 | 0.16 | 0.13 | 0.23 | 1.752 | 1.075 | 84.96 | 19.8 |
| 7.9 | 1.37 | 1.75 | 1.57 | 0.43 | 0.17 | -0.03 | 3.57 | 3.88 | 3.29 | 0.22 | 0.13 | 0.15 | 1.653 | 1.082 | 86.65 | 19.6 |
| 8.0 | 1.85 | 1.32 | 1.71 | 0.36 | 0.17 | -0.23 | 3.13 | 3.52 | 3.18 | 0.27 | 0.16 | 0.08 | 1.626 | 1.008 | 81.71 | 17.9 |
| 8.1 | 1.71 | 1.85 | 1.56 | 0.04 | 0.12 | -0.26 | 3.44 | 3.63 | 3.41 | 0.19 | 0.27 | -0.04 | 1.672 | 1.045 | 85.77 | 18.8 |
| 8.2 | 1.73 | 1.65 | 1.70 | 0.03 | -0.20 | -0.05 | 3.40 | 3.59 | 3.25 | -0.01 | 0.09 | -0.03 | 1.659 | 1.028 | 85.44 | 18.4 |
| 8.3 | 1.67 | 1.48 | 1.80 | 0.17 | -0.05 | -0.20 | 3.21 | 3.55 | 2.92 | 0.05 | 0.08 | -0.14 | 1.624 | 0.994 | 83.65 | 17.5 |
| 8.4 | 1.42 | 1.49 | 1.72 | 0.36 | -0.12 | 0.02 | 3.04 | 3.30 | 3.22 | 0.04 | 0.06 | -0.14 | 1.594 | 0.999 | 85.03 | 17.6 |
| 8.5 | 1.20 | 1.19 | 1.99 | 0.29 | -0.03 | -0.05 | 3.27 | 3.25 | 3.35 | 0.43 | 0.02 | -0.05 | 1.590 | 1.034 | 89.06 | 18.4 |
| 8.6 | 1.39 | 1.35 | 1.62 | 0.01 | -0.12 | -0.13 | 3.05 | 2.99 | 3.20 | 0.32 | -0.04 | -0.22 | 1.559 | 0.988 | 86.13 | 17.1 |
| 8.7 | 1.42 | 1.11 | 1.38 | -0.08 | -0.08 | -0.07 | 3.08 | 2.90 | 3.17 | 0.13 | -0.02 | -0.16 | 1.520 | 1.003 | 88.45 | 17.4 |
| 8.8 | 1.41 | 1.37 | 1.34 | 0.04 | -0.23 | -0.05 | 3.22 | 3.15 | 3.03 | 0.13 | 0.05 | -0.32 | 1.548 | 1.012 | 90.29 | 17.6 |
| 8.9 | 1.55 | 1.04 | 1.52 | 0.08 | -0.22 | 0.03 | 3.11 | 2.85 | 2.94 | 0.00 | -0.17 | -0.13 | 1.523 | 0.974 | 87.90 | 16.8 |
| 9.0 | 1.48 | 1.13 | 1.40 | 0.15 | -0.06 | 0.02 | 3.09 | 2.87 | 3.63 | 0.23 | -0.24 | -0.21 | 1.550 | 1.032 | 94.10 | 18.0 |
| 9.1 | 1.27 | 1.27 | 1.34 | 0.12 | 0.15 | 0.00 | 3.14 | 2.60 | 2.87 | 0.06 | -0.18 | -0.12 | 1.490 | 0.963 | 88.80 | 16.4 |
| 9.2 | 1.27 | 1.42 | 1.32 | 0.11 | 0.17 | 0.09 | 2.89 | 2.77 | 2.87 | 0.36 | -0.07 | -0.08 | 1.496 | 0.951 | 88.66 | 16.1 |
| 9.3 | 1.09 | 1.41 | 1.29 | 0.01 | 0.04 | 0.14 | 3.09 | 2.90 | 2.87 | 0.04 | 0.09 | -0.11 | 1.496 | 0.987 | 93.05 | 17.0 |
| 9.4 | 1.12 | 1.34 | 1.21 | 0.03 | -0.03 | 0.01 | 2.81 | 2.70 | 2.87 | 0.13 | -0.01 | -0.04 | 1.462 | 0.956 | 91.08 | 16.2 |
| 9.5 | 1.14 | 1.48 | 1.33 | -0.08 | -0.02 | 0.07 | 2.69 | 2.70 | 2.71 | 0.18 | -0.02 | -0.09 | 1.470 | 0.918 | 88.39 | 15.3 |
| 9.6 | 0.95 | 1.37 | 1.29 | -0.06 | 0.08 | 0.06 | 2.79 | 2.64 | 2.58 | 0.06 | -0.08 | -0.27 | 1.437 | 0.929 | 90.36 | 15.5 |
| 9.7 | 1.03 | 1.26 | 1.33 | 0.05 | 0.06 | 0.23 | 2.75 | 2.98 | 2.70 | 0.04 | 0.02 | -0.26 | 1.461 | 0.962 | 94.60 | 16.4 |
| 9.8 | 1.10 | 1.35 | 1.50 | -0.07 | 0.14 | 0.12 | 2.68 | 2.85 | 2.84 | -0.07 | -0.05 | -0.02 | 1.484 | 0.941 | 93.50 | 16.0 |
| 9.9 | 0.93 | 0.93 | 1.19 | 0.15 | 0.15 | 0.25 | 2.59 | 2.76 | 2.73 | 0.11 | 0.11 | -0.08 | 1.396 | 0.965 | 96.78 | 16.5 |
| 10.0 | 0.98 | 1.19 | 1.20 | 0.04 | 0.11 | 0.11 | 2.53 | 2.82 | 2.62 | 0.13 | -0.04 | -0.09 | 1.415 | 0.939 | 95.16 | 15.7 |
| 10.1 | 1.01 | 1.06 | 1.50 | -0.06 | 0.09 | 0.13 | 2.44 | 2.61 | 2.87 | 0.09 | 0.06 | 0.04 | 1.429 | 0.924 | 94.55 | 15.5 |
| 10.2 | 1.12 | 1.13 | 1.33 | -0.02 | 0.09 | 0.33 | 2.59 | 2.47 | 2.96 | 0.18 | 0.10 | 0.03 | 1.436 | 0.932 | 96.30 | 15.6 |
| 10.3 | 1.20 | 1.03 | 1.22 | -0.12 | 0.05 | 0.16 | 2.49 | 2.65 | 2.76 | 0.01 | 0.06 | 0.08 | 1.418 | 0.928 | 96.92 | 15.5 |
| 10.4 | 0.99 | 1.23 | 1.31 | -0.13 | 0.10 | 0.24 | 2.74 | 2.59 | 2.77 | -0.03 | 0.08 | 0.05 | 1.435 | 0.940 | 99.13 | 15.9 |
| 10.5 | 1.09 | 1.12 | 1.11 | -0.15 | -0.01 | 0.13 | 2.38 | 2.83 | 2.97 | -0.06 | 0.14 | 0.27 | 1.423 | 0.958 | 101.92 | 16.1 |
| 10.6 | 1.12 | 1.08 | 1.07 | -0.05 | 0.00 | 0.01 | 2.50 | 2.80 | 3.02 | 0.00 | 0.01 | 0.27 | 1.426 | 0.972 | 104.41 | 16.4 |
| 10.7 | 1.02 | 1.11 | 0.88 | -0.02 | -0.04 | 0.13 | 2.36 | 2.62 | 2.79 | -0.16 | 0.12 | 0.15 | 1.375 | 0.942 | 102.20 | 15.7 |
| 10.8 | 1.21 | 1.24 | 1.10 | 0.01 | 0.04 | 0.05 | 2.37 | 2.52 | 2.88 | 0.04 | 0.05 | 0.10 | 1.419 | 0.912 | 99.88 | 15.1 |
| 10.9 | 1.24 | 1.20 | 0.97 | 0.06 | 0.03 | 0.01 | 2.28 | 2.64 | 2.91 | 0.07 | 0.16 | 0.23 | 1.411 | 0.925 | 102.16 | 15.3 |
| 11.0 | 1.19 | 1.05 | 0.95 | 0.04 | -0.08 | 0.00 | 2.47 | 2.67 | 2.77 | 0.08 | 0.20 | 0.10 | 1.398 | 0.943 | 105.14 | 15.8 |
| 11.1 | 1.16 | 1.16 | 0.89 | -0.10 | -0.09 | 0.02 | 2.66 | 3.02 | 2.95 | 0.21 | 0.06 | 0.20 | 1.439 | 1.000 | 112.53 | 17.2 |
| 11.2 | 1.07 | 0.87 | 0.92 | -0.12 | -0.13 | -0.03 | 2.71 | 2.88 | 2.83 | -0.01 | 0.03 | 0.14 | 1.400 | 1.002 | 113.77 | 17.2 |
| 11.3 | 1.29 | 0.96 | 0.79 | -0.14 | -0.14 | -0.27 | 2.54 | 2.89 | 2.64 | 0.00 | -0.13 | 0.06 | 1.395 | 0.965 | 110.57 | 16.5 |
| 11.4 | 0.98 | 0.77 | 0.77 | 0.00 | -0.10 | -0.04 | 2.95 | 2.88 | 3.01 | -0.13 | -0.03 | 0.00 | 1.397 | 1.055 | 121.85 | 18.5 |
| 11.5 | 0.91 | 0.72 | 0.73 | -0.02 | -0.07 | -0.18 | 2.67 | 2.87 | 2.78 | -0.10 | 0.01 | -0.02 | 1.355 | 1.023 | 119.24 | 17.8 |
| 11.6 | 0.85 | 0.80 | 0.58 | 0.09 | 0.04 | -0.05 | 2.73 | 2.52 | 2.91 | 0.01 | -0.03 | -0.03 | 1.334 | 1.020 | 119.93 | 17.8 |
| 11.7 | 0.85 | 0.67 | 0.58 | -0.07 | -0.08 | 0.05 | 2.74 | 2.98 | 2.89 | -0.09 | 0.04 | -0.12 | 1.352 | 1.062 | 125.95 | 18.8 |
| 11.8 | 0.88 | 0.68 | 0.59 | 0.11 | -0.02 | -0.08 | 2.76 | 2.79 | 2.70 | 0.02 | -0.02 | -0.06 | 1.334 | 1.030 | 123.24 | 18.1 |
| 11.9 | 0.82 | 0.57 | 0.76 | 0.01 | -0.09 | 0.03 | 2.74 | 2.66 | 2.85 | 0.02 | -0.07 | -0.04 | 1.334 | 1.031 | 124.32 | 18.1 |
| 12.0 | 0.77 | 0.59 | 0.40 | 0.06 | -0.09 | -0.05 | 2.63 | 2.67 | 2.74 | -0.01 | 0.01 | 0.00 | 1.290 | 1.039 | 126.32 | 18.5 |
| 12.1 | 0.65 | 0.46 | 0.32 | -0.05 | -0.16 | 0.06 | 2.67 | 2.50 | 2.69 | -0.05 | -0.09 | 0.02 | 1.253 | 1.045 | 128.20 | 18.9 |
| 12.2 | 0.71 | 0.66 | 0.44 | 0.15 | -0.03 | 0.02 | 2.71 | 2.68 | 2.53 | -0.07 | -0.04 | 0.03 | 1.286 | 1.026 | 126.89 | 18.1 |
| 12.3 | 0.55 | 0.41 | 0.29 | 0.04 | -0.03 | 0.05 | 2.67 | 2.58 | 2.51 | 0.01 | -0.03 | 0.08 | 1.233 | 1.050 | 130.86 | 19.1 |
| 12.4 | 0.36 | 0.37 | 0.36 | 0.00 | -0.04 | 0.05 | 2.73 | 2.62 | 2.54 | -0.03 | -0.04 | 0.02 | 1.228 | 1.070 | 134.45 | 19.6 |
| 12.5 | 0.43 | 0.38 | 0.24 | -0.02 | -0.03 | -0.15 | 2.65 | 2.59 | 2.49 | -0.18 | -0.11 | 0.08 | 1.215 | 1.061 | 134.44 | 19.5 |
| 12.6 | 0.16 | 0.26 | 0.16 | 0.07 | 0.00 | -0.06 | 2.78 | 2.59 | 2.57 | 0.03 | -0.09 | -0.01 | 1.193 | 1.108 | 141.49 | 20.9 |
| 12.7 | 0.30 | 0.28 | 0.26 | 0.12 | 0.03 | -0.11 | 2.39 | 2.54 | 2.42 | 0.05 | -0.06 | 0.06 | 1.171 | 1.046 | 134.60 | 19.4 |
| 12.8 | 0.17 | 0.16 | 0.07 | 0.03 | -0.04 | -0.02 | 2.41 | 2.49 | 2.51 | 0.05 | -0.04 | -0.03 | 1.142 | 1.081 | 140.29 | 20.7 |
| 12.9 | 0.14 | 0.11 | 0.14 | 0.08 | 0.05 | 0.03 | 2.56 | 2.40 | 2.28 | 0.06 | -0.09 | 0.04 | 1.129 | 1.069 | 139.83 | 20.4 |
| 13.0 | 0.09 | 0.20 | 0.07 | 0.00 | 0.04 | -0.05 | 2.30 | 2.37 | 2.30 | 0.06 | 0.01 | -0.11 | 1.106 | 1.050 | 138.37 | 20.1 |
| 13.5 | 0.10 | -0.03 | 0.02 | 0.09 | 0.08 | -0.02 | 2.14 | 2.16 | 2.14 | -0.04 | -0.09 | -0.08 | 1.044 | 1.029 | 140.81 | 20.3 |
| 14.0 | -0.10 | -0.22 | -0.05 | 0.11 | 0.07 | 0.05 | 2.02 | 2.03 | 1.93 | 0.04 | -0.03 | 0.00 | 0.968 | 1.030 | 146.13 | 21.6 |
| 14.5 | -0.06 | -0.12 | -0.10 | -0.01 | 0.05 | 0.02 | 1.75 | 1.63 | 1.77 | -0.04 | 0.00 | 0.01 | 0.903 | 0.952 | 139.96 | 20.3 |
| 15.0 | -0.13 | -0.06 | -0.13 | 0.00 | 0.02 | 0.04 | 1.63 | 1.62 | 1.55 | 0.05 | 0.08 | -0.02 | 0.865 | 0.925 | 140.70 | 20.2 |
| 15.5 | -0.09 | -0.01 | -0.02 | 0.00 | 0.04 | 0.03 | 1.52 | 1.42 | 1.41 | 0.05 | 0.02 | -0.03 | 0.840 | 0.862 | 135.44 | 18.6 |
| 16.0 | -0.17 | -0.14 | -0.17 | -0.04 | 0.02 | 0.04 | 1.36 | 1.27 | 1.27 | -0.01 | 0.05 | -0.01 | 0.759 | 0.858 | 139.07 | 20.8 |
| 16.5 | -0.09 | -0.04 | -0.05 | 0.04 | -0.04 | 0.02 | 1.14 | 1.17 | 1.21 | 0.02 | 0.02 | 0.02 | 0.745 | 0.786 | 131.46 | 18.7 |
| 17.0 | -0.03 | -0.15 | -0.10 | 0.01 | -0.04 | 0.01 | 0.99 | 0.99 | 1.04 | -0.04 | 0.00 | 0.00 | 0.678 | 0.742 | 127.87 | 19.5 |
| 17.5 | 0.03 | -0.02 | -0.02 | -0.03 | -0.03 | 0.00 | 0.93 | 0.88 | 0.92 | 0.02 | 0.01 | 0.00 | 0.673 | 0.676 | 119.98 | 17.4 |
| 18.0 | 0.05 | 0.03 | 0.02 | 0.01 | -0.01 | -0.01 | 0.89 | 0.86 | 0.84 | 0.02 | -0.02 | 0.03 | 0.669 | 0.645 | 117.62 | 16.4 |
| 18.5 | 0.09 | 0.08 | 0.08 | 0.01 | -0.01 | -0.02 | 0.80 | 0.83 | 0.82 | 0.02 | 0.00 | 0.00 | 0.673 | 0.607 | 113.76 | 15.0 |
| 19.0 | 0.11 | 0.09 | 0.12 | -0.02 | -0.02 | 0.00 | 0.72 | 0.72 | 0.74 | 0.02 | 0.01 | 0.02 | 0.649 | 0.559 | 107.73 | 14.4 |
| 19.5 | 0.18 | 0.13 | 0.16 | -0.01 | 0.00 | -0.01 | 0.70 | 0.68 | 0.69 | 0.01 | 0.01 | 0.01 | 0.655 | 0.524 | 103.58 | 13.1 |
| 20.0 | 0.22 | 0.18 | 0.19 | -0.01 | 0.01 | -0.03 | 0.65 | 0.63 | 0.63 | 0.00 | 0.00 | 0.01 | 0.659 | 0.485 | 98.36 | 11.8 |
| 20.5 | 0.16 | 0.18 | 0.18 | 0.02 | 0.02 | -0.02 | 0.64 | 0.60 | 0.60 | 0.00 | -0.01 | 0.02 | 0.637 | 0.482 | 100.10 | 12.5 |
| 21.0 | 0.23 | 0.24 | 0.27 | 0.05 | -0.02 | -0.02 | 0.68 | 0.59 | 0.63 | -0.01 | 0.01 | -0.05 | 0.679 | 0.464 | 98.84 | 10.5 |
| 21.5 | 0.25 | 0.27 | 0.28 | 0.00 | 0.01 | -0.01 | 0.58 | 0.55 | 0.66 | 0.04 | 0.01 | -0.01 | 0.678 | 0.439 | 95.57 | 9.9 |
| 22.0 | 0.22 | 0.22 | 0.21 | -0.04 | -0.01 | 0.03 | 0.55 | 0.55 | 0.58 | 0.02 | 0.00 | 0.02 | 0.639 | 0.439 | 97.78 | 11.2 |
| 22.5 | 0.17 | 0.15 | 0.21 | 0.00 | -0.05 | -0.01 | 0.57 | 0.53 | 0.49 | -0.01 | 0.00 | -0.01 | 0.606 | 0.439 | 100.00 | 12.5 |
| 23.0 | 0.18 | 0.18 | 0.19 | -0.01 | 0.01 | 0.02 | 0.46 | 0.45 | 0.44 | -0.02 | 0.00 | -0.03 | 0.580 | 0.387 | 90.14 | 12.3 |
| 23.5 | 0.23 | 0.22 | 0.22 | 0.00 | 0.01 | -0.01 | 0.42 | 0.39 | 0.43 | 0.01 | 0.00 | -0.01 | 0.590 | 0.352 | 83.79 | 11.0 |
| 24.0 | 0.26 | 0.26 | 0.25 | 0.00 | -0.01 | 0.00 | 0.36 | 0.37 | 0.36 | 0.00 | 0.01 | 0.00 | 0.592 | 0.304 | 74.02 | 9.9 |

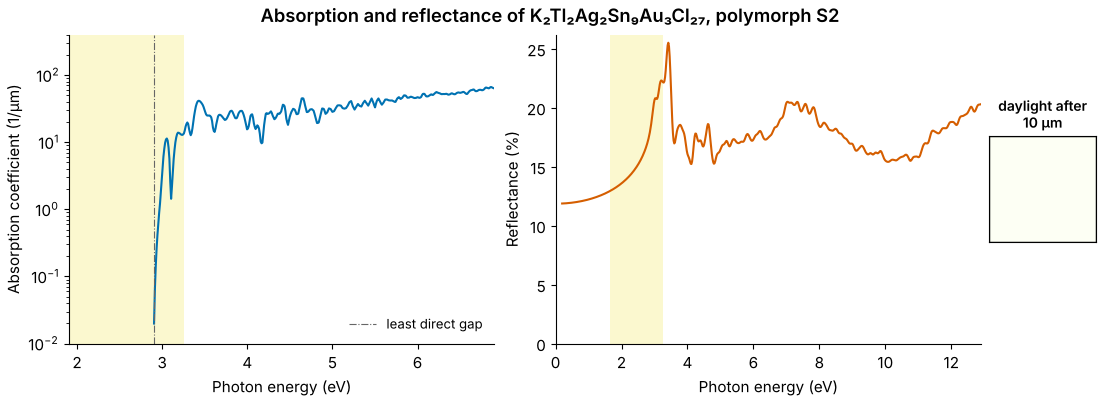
The absorption coefficient of the mean permittivity (left), and the reflectance face on as a mean over polarisations, smoothed by 0.05 eV (middle), moved up by 0.55 eV to HSE06's gap. Yellow marks the visible range. The square is the colour of daylight after 10 µm of the crystal, with no loss to reflection.

Daylight that has passed 10 µm of the crystal has the CIELAB coordinates L* 100, a* -3, b* 5, which is pale yellow-green. With no shift it has L* 92, a* 1, b* 144, which is yellow. Daylight and the eye are the CIE's standards, D65 and the observer of 1931.

These are the most prominent peaks of the mean ε₂ between bands below 13 eV, after smoothing by 0.1 eV. The shares are those of the transitions within 0.25 eV of each, by the shells on which they start and end.

| Energy (eV) | ε₂ | Largest shares |
| --- | --- | --- |
| 3.44 | 3.89 | Cl p → Sn s 11% and Cl p → Cl p 9% |
| 4.62 | 2.86 | Cl p → Sn p 12% and Cl p → Cl p 9% |
| 7.10 | 4.06 | Cl p → Sn p 23% and Cl p → Cl p 11% |

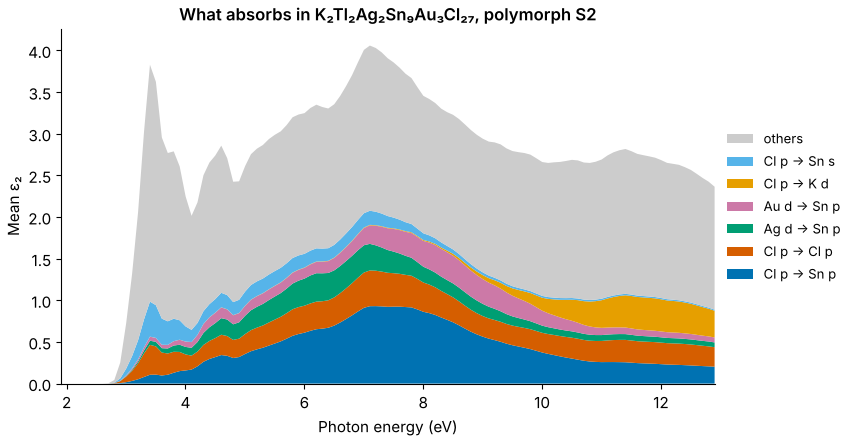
The mean ε₂, moved up by 0.55 eV to HSE06's gap, smoothed by 0.1 eV and split by the shells on which its transitions start and end. The shares are those at the coarser mesh's points, by the states' weights in the atoms' spheres.

#### Energy loss and films

A fast electron loses energy in proportion to −Im(1/ε), which peaks at a plasmon, where ε₁ passes through zero. A peak at which ε₁ stays far from zero comes from transitions between bands, and the main plasmon can lie above the range shown. Local fields, which are left out, move such peaks, and transitions above 30 eV count here only by their static part. The curve is highest near the end of its range, and isn't reliable there, since local fields can damp such a rise strongly and the calculated bands are running out.

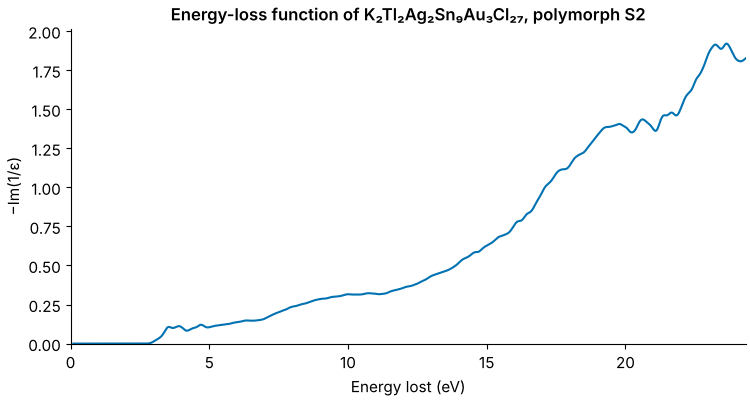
The loss function of the mean permittivity, as fast electrons would see it at small angles, moved up by 0.55 eV to HSE06's gap, smoothed by 0.1 eV.

A free-standing film of thickness d passes the share |(1 − r²) e^(iδ) / (1 − r² e^(2iδ))|² of the light, with r = (√ε − 1)/(√ε + 1) and δ = 2π √ε d/λ. The table gives it in %, for the mean permittivity.

| Wavelength (nm) | 50 nm | 200 nm | 1000 nm |
| --- | --- | --- | --- |
| 193 | 5.9 | 0.0 | 0.0 |
| 248 | 19.8 | 0.3 | 0.0 |
| 355 | 15.8 | 0.1 | 0.0 |
| 405 | 33.4 | 6.7 | 0.0 |
| 486 | 53.9 | 90.7 | 54.6 |
| 589 | 61.3 | 57.3 | 58.8 |
| 656 | 65.6 | 67.0 | 59.3 |
| 1064 | 82.3 | 79.7 | 96.0 |
| 1550 | 90.6 | 61.8 | 68.0 |
| 2500 | 96.1 | 68.7 | 66.8 |

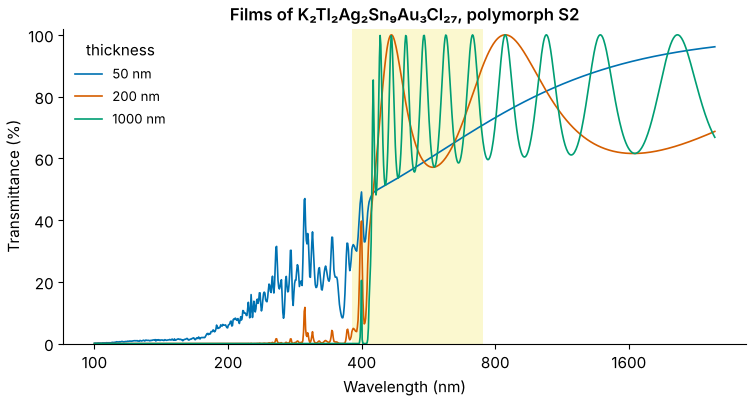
The transmittance of free-standing films of fine grains, with their interference fringes, moved up by 0.55 eV to HSE06's gap. Yellow marks the visible range.

#### Refractive index

Under the gap the principal indices are the roots of the tensor's eigenvalues, and the birefringence is the greatest less the least. The lattice's part, which lowers the index in the infrared, is left out.

| Wavelength (nm) | Least | Middle | Greatest | Mean | Birefringence |
| --- | --- | --- | --- | --- | --- |
| 486 | 2.199 | 2.314 | 2.364 | 2.292 | 0.165 |
| 589 | 2.115 | 2.203 | 2.236 | 2.184 | 0.121 |
| 656 | 2.089 | 2.169 | 2.198 | 2.152 | 0.109 |
| 1064 | 2.033 | 2.100 | 2.120 | 2.084 | 0.086 |
| 1550 | 2.018 | 2.081 | 2.099 | 2.066 | 0.081 |
| 2500 | 2.010 | 2.071 | 2.088 | 2.056 | 0.078 |
| 5000 | 2.007 | 2.067 | 2.083 | 2.052 | 0.077 |

The Abbe number is (n₅₈₉ − 1)/(n₄₈₆ − n₆₅₆) = 1.1845/0.14069 = 8. Infrared phonons and excitons, which are missing, would both lower it.

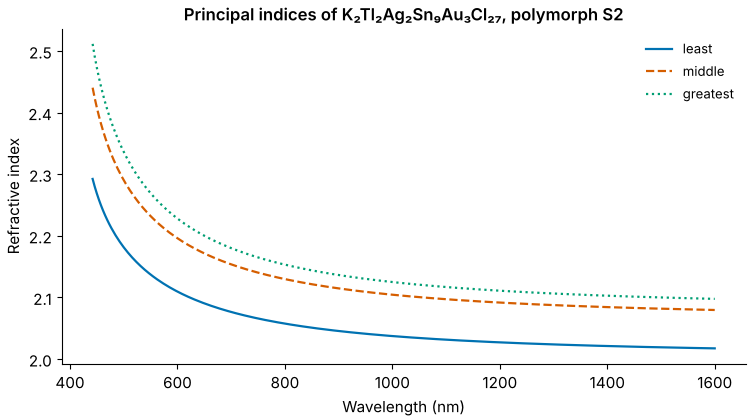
The three principal refractive indices where the crystal doesn't absorb by direct transitions, moved up by 0.55 eV to HSE06's gap. The lattice's part is left out.

Up to 2.18 eV the mean permittivity fits Sellmeier's form n² = 2.7199 + 1.4874 λ²/(λ² − 0.09574), with λ in µm, and misses by 4.8e-04 as a root mean square. From it come the group index, n − λ dn/dλ, and the dispersion of the group velocity, λ³/(2πc²) d²n/dλ². The lattice's part, which turns the dispersion negative in the infrared, is left out.

| Wavelength (nm) | Index | Group index | Dispersion (fs²/mm) |
| --- | --- | --- | --- |
| 589 | 2.185 | 2.543 | 1630 |
| 656 | 2.152 | 2.407 | 1190 |
| 1064 | 2.084 | 2.156 | 453 |
| 1550 | 2.066 | 2.097 | 269 |
| 2500 | 2.057 | 2.068 | 155 |

#### Excitons

The gap is indirect, so this is the exciton between the two band edges, and not the one that light makes directly. The band structure's run gave the edges' curvatures along x, y and z, as inverse masses in units of the free electron's: 0.052, 0.325, 0.871 for holes and 0.257, 0.252, 0.593 for electrons. Their means are 0.416 and 0.367, so the reduced mass is μ = 1/(0.416 + 0.367) = 1.277. With the electronic permittivity ε = 4.21, the hydrogen model binds an exciton by 13.606 eV × μ/ε² = 981 meV, at a radius of 0.529 Å × ε/μ = 1.7 Å. That radius is under 8 Å, the least at which the model is trusted here, so the number only says that the exciton is tightly bound.

#### As a solar absorber

A film of thickness d with a mirror behind it absorbs the share 1 − exp(−2αd) of each energy in the standard spectrum AM1.5G (ASTM G173, 1000 W/m²), which gives its short-circuit current J. Its dark current is taken as the emission of a perfect absorber with its gap of 2.9014 eV, without spin–orbit coupling, at 300 K: J₀ = 2πq (kT)³ (x² + 2x + 2) exp(−x)/(h³c²) = 6.36e-43 mA/cm², with q the electron's charge and x the gap over kT. So a weak edge lowers the current, and isn't allowed to raise the open-circuit voltage, V = kT ln(J/J₀ + 1)/q. The efficiency is the greatest power on the diode's curve, J × V × the fill factor, over the sunlight's. All the sunlight above the gap would give 2.4 mA/cm² and 5.8%, which is Shockley and Queisser's limit. Defects, reflection and transport are left out.

| Thickness (nm) | J (mA/cm²) | Share of the light above the gap (%) | V (V) | Fill factor | Efficiency (%) |
| --- | --- | --- | --- | --- | --- |
| 50 | 1.37 | 56 | 2.520 | 0.943 | 3.2 |
| 100 | 1.69 | 69 | 2.525 | 0.943 | 4.0 |
| 200 | 1.90 | 78 | 2.528 | 0.943 | 4.5 |
| 500 | 2.09 | 86 | 2.531 | 0.943 | 5.0 |
| 1000 | 2.19 | 90 | 2.532 | 0.943 | 5.2 |
| 2000 | 2.27 | 93 | 2.533 | 0.943 | 5.4 |
| 5000 | 2.34 | 96 | 2.534 | 0.943 | 5.6 |

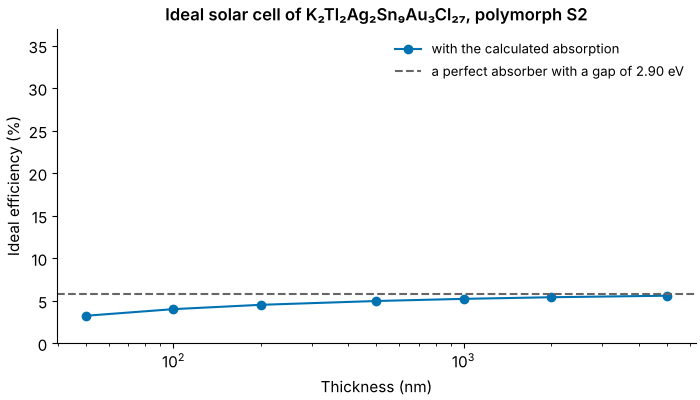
An ideal solar cell's efficiency against the film's thickness, with two passes of the light and a perfect absorber's dark current.

#### Error bars

Each value was found again from the coarser mesh's spectrum, and with the gap raised by its own error bar. Its error bar is the root of the sum of the two changes' squares. That covers the sampling of the Brillouin zone alone, and not along a₃, where both meshes have the same count. The last column has each value with r²SCAN+rVV10's own gap, and so shows how much it hangs on the functional. Neither covers excitons, local fields or the lattice's motion.

|  | Finer mesh | Coarser mesh | Gap raised by its error bar | ± | With no shift |
| --- | --- | --- | --- | --- | --- |
| Mean electronic permittivity after the shift | 4.207 | 4.202 | 4.189 | 0.018 | 4.512 |
| Least principal permittivity | 4.022 | 4.016 | 4.007 | 0.016 | 4.290 |
| Greatest principal permittivity | 4.334 | 4.326 | 4.315 | 0.020 | 4.668 |
| Mean index at 589 nm | 2.1845 | 2.1834 | 2.1763 | 0.0082 | 2.3644 |
| Birefringence at 589 nm without local fields | 0.1210 | 0.1212 | 0.1186 | 0.0025 | 0.1840 |
| Abbe number | 8.4 | 8.4 | 8.8 | 0.4 | – |
| Energy at which absorption first reaches 1 per µm (eV) | 2.968 | 2.950 | 3.004 | 0.040 | 2.424 |
| Absorption 0.5 eV above the least direct gap (1/µm) | 37.35 | 33.53 | 38.44 | 3.98 | 31.66 |
| Absorption 1 eV above the least direct gap (1/µm) | 27.93 | 24.75 | 28.14 | 3.18 | 23.69 |
| Ideal solar efficiency of a 500 nm film (%) | 4.98 | 5.21 | 4.58 | 0.46 | 13.58 |
| Ideal solar efficiency of a 2 µm film (%) | 5.43 | 5.55 | 4.99 | 0.45 | 14.58 |
| Solar limit of a perfect absorber with the same gap (%) | 5.83 | 5.83 | 5.38 | 0.44 | 15.49 |
| Reflectance at 589 nm (%) | 13.83 | 13.82 | 13.71 | 0.12 | 16.44 |

The error bar of HSE06's gaps is the 0.0355 eV between its two meshes, and covers the mesh alone.

#### Limits

The shift rests on HSE06. Another hybrid can give another gap, which the error bars don't cover.

The exciton's radius is too small for the hydrogen model, so its binding is only a rough size.

Local fields differ between the axes, so they can change the birefringence by far more than its error bar here. A self-consistent response to a field includes them, and this spectrum doesn't.



Further known sources of error: the limited number of empty bands.

## Carrier masses

The bands are VASP's, in r²SCAN, with a Hubbard U where the polymorph has one.

### Carrier masses of K2Tl2Ag2Sn9Au3Cl27 (S2)

State S2 stands for the polymorph. Values are also given for S1, which has no share of its own.

### Ordering S2

#### The bands

The cell, in Å, is the one relaxed in r²SCAN+rVV10, with 45 atoms. Tensors below are in its Cartesian frame, directions in square brackets are the nearest short multiples of its vectors, within 8°, and k-points are fractions of its reciprocal vectors.

```
   10.1524    -0.0242     0.0187
   -1.8582    10.4025    -0.0144
   -0.2846    -3.8170    12.3615
```

The density was found in r²SCAN without spin–orbit coupling, in VASP, with plane waves to 500 eV on a 3×3×2 mesh. rVV10, which serves the forces, is left out.

VASP printed these iterations, with the energy, its change and the residuals:

```
       N       E                     dE             d eps       ncg     rms          rms(c)
DAV:   1    -0.746947185088E+03   -0.74695E+03   -0.96599E+00  9536   0.215E+01    0.488E+00
DAV:   2    -0.746786344752E+03    0.16084E+00   -0.18180E+00 10592   0.139E+01    0.458E+00
DAV:   3    -0.746784985777E+03    0.13590E-02   -0.38854E-01 10800   0.424E+00    0.375E+00
DAV:   4    -0.746792020499E+03   -0.70347E-02   -0.96917E-02 10264   0.302E+00    0.627E-01
DAV:   5    -0.746793876845E+03   -0.18563E-02   -0.82070E-02 10648   0.187E+00    0.438E-01
DAV:   6    -0.746794009904E+03   -0.13306E-03   -0.16292E-02  9224   0.901E-01    0.450E-01
DAV:   7    -0.746793807197E+03    0.20271E-03   -0.19066E-03  7904   0.400E-01    0.362E-01
DAV:   8    -0.746792784156E+03    0.10230E-02   -0.23688E-03  8008   0.365E-01    0.150E-01
DAV:   9    -0.746792470280E+03    0.31388E-03   -0.31592E-03  8736   0.334E-01    0.164E-01
DAV:  10    -0.746792408408E+03    0.61872E-04   -0.23045E-04  4344   0.204E-01    0.108E-01
DAV:  11    -0.746792330792E+03    0.77616E-04   -0.10765E-04  3840   0.131E-01    0.733E-02
DAV:  12    -0.746792270000E+03    0.60792E-04   -0.25787E-04  4360   0.154E-01    0.213E-02
DAV:  13    -0.746792275819E+03   -0.58186E-05   -0.11086E-04  3720   0.138E-01    0.245E-02
DAV:  14    -0.746792259972E+03    0.15847E-04   -0.10022E-04  3600   0.119E-01    0.118E-02
DAV:  15    -0.746792268664E+03   -0.86929E-05   -0.91074E-05  3600   0.116E-01    0.135E-02
DAV:  16    -0.746792284178E+03   -0.15513E-04   -0.74614E-05  3600   0.103E-01    0.129E-02
DAV:  17    -0.746792291199E+03   -0.70208E-05   -0.60894E-05  3552   0.934E-02
   1 F= -.74679229E+03 E0= -.74679229E+03  d E =-.126999E-24
```

Transport needs the bands' slopes within a few kT of each edge, which a uniform mesh smooths over where a valley is narrow. So the levels were found on a 4×4×4 mesh. No band bends sharply enough near an edge to need a finer spacing there. The mesh has 36 distinct k-points. 14 valence and 5 conduction bands come within 1.2 eV of the edges, and BoltzTraP2 fitted each by a Fourier series that reaches 91 Å in real space. The density, the levels and the fit took 6571 s on 16 CPUs (AMD EPYC).

These are the levels in eV that VASP returned at those k-points, beginning with the nearest to either edge. V1 is the highest valence level and C1 the lowest conduction level.

| k | V3 | V2 | V1 | C1 | C2 | C3 |
| --- | --- | --- | --- | --- | --- | --- |
| (0, 0.5, 0) | 0.9071 | 0.9731 | 1.0799 | 3.5280 | 3.7595 | 3.9449 |
| (0, 0, 0.5) | 0.8840 | 1.0022 | 1.1942 | 3.5585 | 3.7513 | 4.0296 |
| (0.25, 0, 0.5) | 0.8831 | 1.0006 | 1.1938 | 3.6115 | 3.7901 | 4.0169 |
| (0.5, 0, 0.5) | 0.9091 | 0.9800 | 1.1916 | 3.6668 | 3.8304 | 4.0103 |
| (0, 0.25, 0.25) | 0.8994 | 0.9830 | 1.1472 | 3.5487 | 3.7499 | 3.9858 |
| (0, 0.25, 0.5) | 0.8865 | 1.0025 | 1.1657 | 3.6046 | 3.7315 | 3.9999 |
| (0.25, 0.5, 0) | 0.8826 | 0.9514 | 1.0742 | 3.5580 | 3.8234 | 3.9695 |
| (0.25, 0.25, 0.5) | 0.8956 | 0.9884 | 1.1637 | 3.6483 | 3.7787 | 3.9885 |
| (0.25, 0, −0.25) | 0.8526 | 1.0015 | 1.1635 | 3.6294 | 3.7892 | 4.0317 |
| (0.5, 0, 0.25) | 0.8923 | 0.9944 | 1.1570 | 3.6558 | 3.8641 | 4.0202 |
| (0.25, −0.25, 0.5) | 0.9000 | 0.9887 | 1.1501 | 3.6328 | 3.7749 | 4.0264 |
| (0.5, 0.25, 0.5) | 0.8958 | 0.9706 | 1.1492 | 3.6748 | 3.8274 | 4.0120 |
| (0.25, −0.25, −0.25) | 0.8414 | 0.9709 | 1.1485 | 3.5771 | 3.8048 | 4.0062 |
| (0, 0, 0.25) | 0.8711 | 1.0208 | 1.1480 | 3.6003 | 3.7324 | 4.0417 |
| (0, 0.5, 0.25) | 0.9072 | 0.9820 | 1.1086 | 3.5777 | 3.7543 | 3.9462 |
| (0.25, 0.25, 0.25) | 0.9003 | 0.9843 | 1.1446 | 3.5861 | 3.8160 | 3.9783 |
| (0, 0.25, 0) | 0.8923 | 1.0007 | 1.0882 | 3.5819 | 3.7436 | 3.9902 |
| (0, 0.5, 0.5) | 0.9051 | 0.9861 | 1.1393 | 3.6343 | 3.7438 | 3.9509 |
| (0.25, 0.5, −0.25) | 0.8876 | 0.9527 | 1.0970 | 3.5860 | 3.8195 | 3.9745 |
| (0.25, 0.25, 0) | 0.8694 | 0.9994 | 1.0883 | 3.5864 | 3.8311 | 3.9863 |
| (0.5, 0.25, 0.25) | 0.8799 | 0.9643 | 1.1352 | 3.6213 | 3.8634 | 4.0059 |
| (0.25, 0, 0.25) | 0.8986 | 1.0288 | 1.1350 | 3.6310 | 3.7937 | 4.0372 |
| (0.5, 0.5, 0) | 0.8622 | 0.9613 | 1.0435 | 3.5948 | 3.8740 | 4.0099 |
| (0.25, 0.5, 0.5) | 0.9149 | 0.9658 | 1.1192 | 3.6546 | 3.7926 | 3.9850 |
| (0.5, 0, 0) | 0.8662 | 1.0145 | 1.1170 | 3.6460 | 3.8901 | 4.0465 |
| (0.25, −0.25, 0) | 0.8677 | 0.9672 | 1.1055 | 3.6077 | 3.8155 | 4.0154 |
| (0.25, 0.25, −0.25) | 0.8671 | 0.9968 | 1.1132 | 3.6379 | 3.7994 | 4.0070 |
| (0.25, 0.5, 0.25) | 0.9104 | 0.9784 | 1.0905 | 3.6190 | 3.8075 | 3.9729 |
| (0.5, 0.5, 0.5) | 0.9090 | 0.9427 | 1.1045 | 3.6733 | 3.8431 | 4.0159 |
| (0.5, 0.25, 0) | 0.8580 | 0.9788 | 1.0891 | 3.6195 | 3.9002 | 4.0098 |
| (0.5, 0.25, −0.25) | 0.8894 | 0.9843 | 1.1031 | 3.6615 | 3.8700 | 4.0292 |
| (0.25, 0, 0) | 0.8771 | 1.0248 | 1.1015 | 3.6452 | 3.7930 | 4.0645 |
| (0, 0.25, −0.25) | 0.8784 | 1.0333 | 1.0997 | 3.6413 | 3.7199 | 4.0108 |
| (0, 0, 0) | 0.8843 | 1.0251 | 1.0982 | 3.6491 | 3.7060 | 4.0627 |
| (0.5, 0.5, 0.25) | 0.8982 | 0.9489 | 1.0760 | 3.6320 | 3.8634 | 4.0062 |
| (0.25, −0.25, 0.25) | 0.8975 | 1.0276 | 1.0825 | 3.6633 | 3.7839 | 4.0459 |

BoltzTraP2 returned 1.1955 eV for the valence band's top and 3.5281 eV for the conduction band's bottom. Their difference is a gap of 2.333 eV, against 2.349 eV in the run that relaxed the cell, which had rVV10 and other settings. A semilocal gap is too narrow, and a hybrid functional widens it by mixing in exact exchange. In separate runs in our DFT code, the dielectric-dependent hybrid of r²SCAN made this state's gap 1.459 eV wider than r²SCAN did, so for transport the two sides were moved that much further apart. That matters only for carriers that heat excites across it, and leaves the masses as they are.

A series can swing between its points, so 36 further k-points beside the edges were calculated and kept out of the fit:

| k | V1 calculated | V1 fitted | C1 calculated | C1 fitted |
| --- | --- | --- | --- | --- |
| (0.018, −0.007, −0.489) | 1.1942 | 1.1942 | 3.5588 | 3.5589 |
| (0.013, 0.039, 0.472) | 1.1933 | 1.1934 | 3.5590 | 3.5593 |
| (−0.048, 0.024, −0.429) | 1.1868 | 1.1862 | 3.5686 | 3.5689 |
| (−0.088, 0.102, 0.443) | 1.1886 | 1.1893 | 3.5648 | 3.5670 |
| (0.018, 0.243, 0.261) | 1.1501 | 1.1503 | 3.5508 | 3.5506 |
| (0.013, 0.289, 0.222) | 1.1356 | 1.1351 | 3.5459 | 3.5453 |
| (−0.048, 0.274, 0.321) | 1.1562 | 1.1576 | 3.5573 | 3.5586 |
| (−0.088, 0.352, 0.193) | 1.1209 | 1.1204 | 3.5414 | 3.5419 |
| (0.018, 0.243, −0.489) | 1.1667 | 1.1663 | 3.6069 | 3.6070 |
| (0.013, 0.289, 0.472) | 1.1621 | 1.1623 | 3.6063 | 3.6056 |
| (−0.048, 0.274, −0.429) | 1.1461 | 1.1430 | 3.6316 | 3.6284 |
| (−0.088, 0.352, 0.443) | 1.1464 | 1.1472 | 3.6086 | 3.6083 |
| (0.018, 0.493, 0.011) | 1.0801 | 1.0801 | 3.5282 | 3.5283 |
| (0.013, −0.461, −0.028) | 1.0818 | 1.0817 | 3.5287 | 3.5287 |
| (−0.048, −0.476, 0.071) | 1.0805 | 1.0816 | 3.5345 | 3.5346 |
| (−0.088, −0.398, −0.057) | 1.0874 | 1.0873 | 3.5362 | 3.5357 |
| (0.268, −0.007, −0.489) | 1.1938 | 1.1941 | 3.6172 | 3.6169 |
| (0.263, 0.039, 0.472) | 1.1930 | 1.1927 | 3.6169 | 3.6173 |
| (0.202, 0.024, −0.429) | 1.1929 | 1.1939 | 3.6018 | 3.6032 |
| (0.162, 0.102, 0.443) | 1.1901 | 1.1899 | 3.5877 | 3.5896 |
| (0.268, 0.243, −0.489) | 1.1632 | 1.1635 | 3.6533 | 3.6528 |
| (0.263, 0.289, 0.472) | 1.1555 | 1.1553 | 3.6504 | 3.6502 |
| (0.202, 0.274, −0.429) | 1.1513 | 1.1504 | 3.6511 | 3.6489 |
| (0.162, 0.352, 0.443) | 1.1511 | 1.1489 | 3.6325 | 3.6309 |
| (0.268, 0.493, 0.011) | 1.0718 | 1.0722 | 3.5623 | 3.5622 |
| (0.263, −0.461, −0.028) | 1.0765 | 1.0759 | 3.5617 | 3.5612 |
| (0.202, −0.476, 0.071) | 1.0784 | 1.0788 | 3.5623 | 3.5631 |
| (0.162, −0.398, −0.057) | 1.0936 | 1.0915 | 3.5466 | 3.5468 |
| (0.268, −0.257, −0.239) | 1.1447 | 1.1445 | 3.5802 | 3.5798 |
| (0.263, −0.211, −0.278) | 1.1594 | 1.1603 | 3.5861 | 3.5866 |
| (0.202, −0.226, −0.179) | 1.1434 | 1.1425 | 3.5718 | 3.5722 |
| (0.162, −0.148, −0.307) | 1.1740 | 1.1749 | 3.5695 | 3.5723 |
| (−0.482, −0.007, −0.489) | 1.1915 | 1.1915 | 3.6663 | 3.6664 |
| (−0.487, 0.039, 0.472) | 1.1903 | 1.1906 | 3.6653 | 3.6654 |
| (0.452, 0.024, −0.429) | 1.1878 | 1.1887 | 3.6666 | 3.6651 |
| (0.412, 0.102, 0.443) | 1.1854 | 1.1861 | 3.6553 | 3.6566 |

Over all the bands, weighted by how near each level is to its edge, the root mean square miss is 1.2 meV. The series overshoots the calculated edges by 1 meV at most.

#### Valleys and band edges

A valley is a minimum of a band's distance from the gap. Minima with a barrier of under 15 meV between them count as one valley, which is placed at a point of symmetry if it holds one, and its depth is that of its lowest point. These lie within 0.3 eV of their edge. Copies are those that symmetry makes, less any that are joined in that way, and more copies or bands hold more carriers at the same energy.

| Carriers | k | Depth (eV) | Copies | Bands |
| --- | --- | --- | --- | --- |
| holes | (0, 0, 0.5) | 0.000 | 1 | 1 |
| holes | (0.139, −0.139, 0.222) | 0.154 | 1 | 1 |
| holes | (0.5, 0, 0.5) | 0.277 | 1 | 1 |
| electrons | (0, 0.5, 0) | 0.000 | 1 | 1 |
| electrons | (0, 0, 0) | 0.178 | 1 | 1 |

The highest valence band is 0.15 eV wide among the calculated points, and the lowest conduction band 0.15 eV.

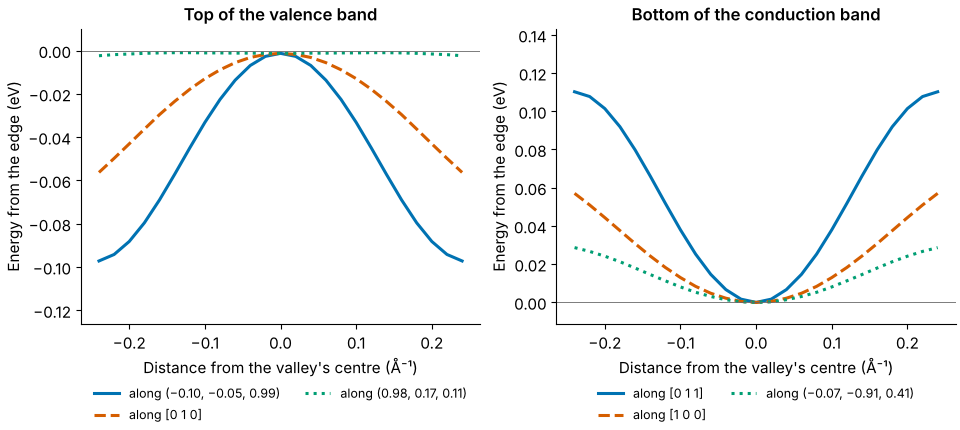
The interpolated bands of state S2 of K2Tl2Ag2Sn9Au3Cl27 near each edge, in r²SCAN, along the three principal axes of that side's conductivity. Thick lines are the band at the edge, and thin ones any of the next three that come into view. The two panels have their own scales.

The band at the holes' edge, in eV from that edge, through k = (0, 0, 0.5):

| Distance (Å⁻¹) | Along (−0.10, −0.05, 0.99) | Along [0 1 0] | Along (0.98, 0.17, 0.11) |
| --- | --- | --- | --- |
| −0.24 | −0.0972 | −0.0563 | −0.0024 |
| −0.22 | −0.0942 | −0.0498 | −0.0019 |
| −0.20 | −0.0882 | −0.0431 | −0.0016 |
| −0.18 | −0.0796 | −0.0363 | −0.0013 |
| −0.16 | −0.0690 | −0.0296 | −0.0011 |
| −0.14 | −0.0572 | −0.0235 | −0.0010 |
| −0.12 | −0.0450 | −0.0179 | −0.0010 |
| −0.10 | −0.0332 | −0.0130 | −0.0011 |
| −0.08 | −0.0226 | −0.0089 | −0.0011 |
| −0.06 | −0.0137 | −0.0056 | −0.0012 |
| −0.04 | −0.0069 | −0.0032 | −0.0012 |
| −0.02 | −0.0027 | −0.0018 | −0.0013 |
| 0.00 | −0.0013 | −0.0013 | −0.0013 |
| 0.02 | −0.0027 | −0.0018 | −0.0013 |
| 0.04 | −0.0069 | −0.0032 | −0.0012 |
| 0.06 | −0.0137 | −0.0056 | −0.0012 |
| 0.08 | −0.0226 | −0.0089 | −0.0011 |
| 0.10 | −0.0332 | −0.0130 | −0.0011 |
| 0.12 | −0.0450 | −0.0179 | −0.0010 |
| 0.14 | −0.0572 | −0.0235 | −0.0010 |
| 0.16 | −0.0690 | −0.0296 | −0.0011 |
| 0.18 | −0.0796 | −0.0363 | −0.0013 |
| 0.20 | −0.0882 | −0.0431 | −0.0016 |
| 0.22 | −0.0942 | −0.0498 | −0.0019 |
| 0.24 | −0.0972 | −0.0563 | −0.0024 |

Its rise is its mean move away from the gap at ±0.04 Å⁻¹, and a parabola has m/mₑ = 3.81 eV Å² × k² over that rise. These masses are the fitted series' at this one point, and the next section's average over all the warm carriers.

| Along | Rise (meV) | Mass (mₑ) |
| --- | --- | --- |
| (−0.10, −0.05, 0.99) | 5.60 | 1.1 |
| [0 1 0] | 1.90 | 3.2 |
| (0.98, 0.17, 0.11) | −0.10 | flat |

The band at the electrons' edge, in eV from that edge, through k = (0, 0.5, 0):

| Distance (Å⁻¹) | Along [0 1 1] | Along [1 0 0] | Along (−0.07, −0.91, 0.41) |
| --- | --- | --- | --- |
| −0.24 | 0.1102 | 0.0570 | 0.0286 |
| −0.22 | 0.1077 | 0.0509 | 0.0266 |
| −0.20 | 0.1014 | 0.0443 | 0.0241 |
| −0.18 | 0.0919 | 0.0375 | 0.0212 |
| −0.16 | 0.0798 | 0.0307 | 0.0179 |
| −0.14 | 0.0661 | 0.0242 | 0.0145 |
| −0.12 | 0.0518 | 0.0182 | 0.0112 |
| −0.10 | 0.0379 | 0.0129 | 0.0080 |
| −0.08 | 0.0252 | 0.0083 | 0.0052 |
| −0.06 | 0.0146 | 0.0047 | 0.0030 |
| −0.04 | 0.0066 | 0.0021 | 0.0013 |
| −0.02 | 0.0016 | 0.0004 | 0.0002 |
| 0.00 | −0.0001 | −0.0001 | −0.0001 |
| 0.02 | 0.0016 | 0.0004 | 0.0002 |
| 0.04 | 0.0066 | 0.0021 | 0.0013 |
| 0.06 | 0.0146 | 0.0047 | 0.0030 |
| 0.08 | 0.0252 | 0.0083 | 0.0052 |
| 0.10 | 0.0379 | 0.0129 | 0.0080 |
| 0.12 | 0.0518 | 0.0182 | 0.0112 |
| 0.14 | 0.0661 | 0.0242 | 0.0145 |
| 0.16 | 0.0798 | 0.0307 | 0.0179 |
| 0.18 | 0.0919 | 0.0375 | 0.0212 |
| 0.20 | 0.1014 | 0.0443 | 0.0241 |
| 0.22 | 0.1077 | 0.0509 | 0.0266 |
| 0.24 | 0.1102 | 0.0570 | 0.0286 |

Its rises and masses are found in the same way.

| Along | Rise (meV) | Mass (mₑ) |
| --- | --- | --- |
| [0 1 1] | 6.70 | 0.91 |
| [1 0 0] | 2.20 | 2.8 |
| (−0.07, −0.91, 0.41) | 1.40 | 4.4 |

#### Effective masses

The mass that counts for conduction averages over every valley and band that the carriers occupy. With one time τ between collisions, σ = ne²τ/m, so the calculated σ/τ and n give the tensor 1/m without any knowledge of τ.

For holes at 300 K, BoltzTraP2 returned these densities and conductivities, with σ/τ in 10¹⁶ S/(m s):

| Fermi level into the band (eV) | Holes per cm³ | xx | xy | xz | yy | yz | zz |
| --- | --- | --- | --- | --- | --- | --- | --- |
| −0.250 | 1.37×10¹⁶ | 0.0014 | −0.0016 | −0.0020 | 0.0101 | −0.0007 | 0.0202 |
| −0.230 | 2.97×10¹⁶ | 0.0030 | −0.0034 | −0.0043 | 0.0219 | −0.0014 | 0.0438 |
| −0.210 | 6.45×10¹⁶ | 0.0065 | −0.0073 | −0.0093 | 0.0474 | −0.0031 | 0.0949 |
| −0.190 | 1.40×10¹⁷ | 0.0141 | −0.0158 | −0.0202 | 0.1028 | −0.0067 | 0.2056 |
| −0.170 | 3.03×10¹⁷ | 0.0305 | −0.0342 | −0.0438 | 0.2228 | −0.0146 | 0.4455 |
| −0.150 | 6.56×10¹⁷ | 0.0661 | −0.0741 | −0.0948 | 0.4825 | −0.0317 | 0.9648 |
| −0.130 | 1.42×10¹⁸ | 0.1431 | −0.1604 | −0.2050 | 1.0439 | −0.0687 | 2.0871 |
| −0.110 | 3.07×10¹⁸ | 0.3089 | −0.3459 | −0.4421 | 2.2532 | −0.1495 | 4.5042 |
| −0.090 | 6.60×10¹⁸ | 0.6640 | −0.7423 | −0.9482 | 4.8397 | −0.3262 | 9.6713 |
| −0.070 | 1.41×10¹⁹ | 1.4138 | −1.5744 | −2.0094 | 10.2892 | −0.7169 | 20.5454 |
| −0.050 | 2.96×10¹⁹ | 2.9533 | −3.2617 | −4.1554 | 21.4198 | −1.5935 | 42.7036 |
| −0.030 | 6.04×10¹⁹ | 5.9464 | −6.4572 | −8.1982 | 42.8199 | −3.5920 | 85.1011 |

Between those rows, the 1.0×10¹⁷ holes per cm³ of a net doping of 10¹⁷ have this σ/τ, in the same unit:

```
    0.010085    -0.011312    -0.014462
   -0.011312     0.073607    -0.004818
   -0.014462    -0.004818     0.147188
```

Dividing by ne²/mₑ = 0.2818, also in that unit, gives 1/m in 1/mₑ:

```
    0.03579    -0.04014    -0.05132
   -0.04014     0.26121    -0.01710
   -0.05132    -0.01710     0.52233
```

Its principal masses are 1.9 along (−0.10, −0.05, 0.99), 3.7 along [0 1 0] and over 30 along (0.98, 0.17, 0.11). The conductivity mass of grains side by side is their harmonic mean, 3.66 mₑ. The Fermi level lies 0.199 eV from the edge, inside the gap, where one parabolic band of free electrons would hold 1.15×10¹⁶ per cm³. The density-of-states mass is therefore (1.00×10¹⁷/1.15×10¹⁶)^(2/3) = 4.22 mₑ.

With four different tenths of the k-points left out of the fit, though never the two at the edges, the conductivity mass is 3.731, 3.596, 3.614 and 3.709. Its largest change, 0.070 mₑ, is taken as the error from the sampling.

For electrons at 300 K, BoltzTraP2 returned these densities and conductivities, with σ/τ in 10¹⁶ S/(m s):

| Fermi level into the band (eV) | Electrons per cm³ | xx | xy | xz | yy | yz | zz |
| --- | --- | --- | --- | --- | --- | --- | --- |
| −0.240 | 1.15×10¹⁶ | 0.0073 | −0.0006 | −0.0005 | 0.0064 | 0.0072 | 0.0191 |
| −0.220 | 2.50×10¹⁶ | 0.0158 | −0.0012 | −0.0012 | 0.0139 | 0.0157 | 0.0413 |
| −0.200 | 5.41×10¹⁶ | 0.0343 | −0.0027 | −0.0026 | 0.0302 | 0.0340 | 0.0896 |
| −0.180 | 1.17×10¹⁷ | 0.0744 | −0.0059 | −0.0056 | 0.0654 | 0.0738 | 0.1942 |
| −0.160 | 2.54×10¹⁷ | 0.1612 | −0.0127 | −0.0121 | 0.1416 | 0.1599 | 0.4208 |
| −0.140 | 5.50×10¹⁷ | 0.3490 | −0.0275 | −0.0263 | 0.3066 | 0.3462 | 0.9111 |
| −0.120 | 1.19×10¹⁸ | 0.7549 | −0.0596 | −0.0570 | 0.6631 | 0.7488 | 1.9708 |
| −0.100 | 2.57×10¹⁸ | 1.6288 | −0.1286 | −0.1240 | 1.4303 | 1.6157 | 4.2521 |
| −0.080 | 5.54×10¹⁸ | 3.4964 | −0.2763 | −0.2708 | 3.0678 | 3.4677 | 9.1256 |
| −0.060 | 1.18×10¹⁹ | 7.4239 | −0.5879 | −0.5954 | 6.5032 | 7.3604 | 19.3687 |
| −0.040 | 2.48×10¹⁹ | 15.4202 | −1.2263 | −1.3232 | 13.4648 | 15.2776 | 40.2010 |
| −0.020 | 5.06×10¹⁹ | 30.7279 | −2.4650 | −2.9665 | 26.6804 | 30.4021 | 80.0177 |
| 0.000 | 9.80×10¹⁹ | 57.0862 | −4.6581 | −6.5796 | 49.1581 | 56.3384 | 148.5000 |

Between those rows, the 1.0×10¹⁷ electrons per cm³ of a net doping of 10¹⁷ have this σ/τ, in the same unit:

```
    0.0634    -0.0050    -0.0048
   -0.0050     0.0557     0.0629
   -0.0048     0.0629     0.1656
```

Dividing by ne²/mₑ = 0.2818, also in that unit, gives 1/m in 1/mₑ:

```
    0.225    -0.018    -0.017
   -0.018     0.198     0.223
   -0.017     0.223     0.588
```

Its principal masses are 1.4 along [0 1 1], 4.5 along [1 0 0] and 10 along (0.07, 0.91, −0.41). The conductivity mass of grains side by side is their harmonic mean, 2.97 mₑ. The Fermi level lies 0.184 eV from the edge, inside the gap, where one parabolic band of free electrons would hold 2.03×10¹⁶ per cm³. The density-of-states mass is therefore (1.00×10¹⁷/2.03×10¹⁶)^(2/3) = 2.90 mₑ.

With four different tenths of the k-points left out of the fit, though never the two at the edges, the conductivity mass is 3.028, 2.946, 2.960 and 2.980. Its largest change, 0.060 mₑ, is taken as the error from the sampling. BoltzTraP2's four fits and sums, for both carriers, took 5 s on 4 CPUs (AMD EPYC).

Hotter carriers reach further from the edge, where a band is no longer a parabola and other valleys begin:

| Carriers | T (K) | Lightest | Middle | Heaviest | Conductivity mass | Density-of-states mass |
| --- | --- | --- | --- | --- | --- | --- |
| holes | 300 | 1.89 | 3.73 | over 30 | 3.66 | 4.22 |
| holes | 600 | 3.48 | 6.64 | over 30 | 6.58 | 3.70 |
| holes | 900 | 5.68 | 10.4 | over 30 | 10.4 | 3.40 |
| electrons | 300 | 1.45 | 4.45 | 10.5 | 2.97 | 2.90 |
| electrons | 600 | 2.68 | 7.53 | 18.5 | 5.35 | 2.93 |
| electrons | 900 | 4.24 | 9.76 | 27.4 | 8.00 | 2.75 |

#### The undoped crystal

A band holds carriers as N = 2(m kT/2πħ²)^(3/2) levels at its edge would, with m the density-of-states mass above. Heat then excites nᵢ = √(N_c N_v) exp(−E_g/2kT) of each kind. The gap is 2.333 + 1.459 = 3.792 eV, with the correction from the dielectric-dependent hybrid of r²SCAN, and is kept at its value for atoms at rest. Hybrids differ in how much exact exchange they mix in, and so in the gap. In the calculation of this polymorph's optics, HSE06 widens it by 2.901 − 2.349 = 0.552 eV. That would multiply nᵢ at 300 K by exp((1.459 − 0.552) eV/2kT), which is about 4.2×10⁷, and shows how uncertain nᵢ is.

| T (K) | N_c (per cm³) | N_v (per cm³) | E_g/2kT | nᵢ (per cm³) | Fermi level above the valence top (eV) |
| --- | --- | --- | --- | --- | --- |
| 300 | 1.24×10²⁰ | 2.17×10²⁰ | 73.33 | 2.33×10⁻¹² | 1.903 |
| 600 | 3.56×10²⁰ | 5.05×10²⁰ | 36.67 | 50500 | 1.905 |
| 900 | 5.94×10²⁰ | 8.17×10²⁰ | 24.44 | 1.69×10¹⁰ | 1.908 |

### Ordering S1

#### The bands

The cell, in Å, is the one relaxed in r²SCAN+rVV10, with 45 atoms. Tensors below are in its Cartesian frame, directions in square brackets are the nearest short multiples of its vectors, within 8°, and k-points are fractions of its reciprocal vectors.

```
   10.1858    -0.0214     0.0043
   -1.8256    10.3901    -0.0033
   -0.3140    -3.8259    12.3508
```

The density was found in r²SCAN without spin–orbit coupling, in VASP, with plane waves to 500 eV on a 3×3×2 mesh. rVV10, which serves the forces, is left out.

VASP printed these iterations, with the energy, its change and the residuals:

```
       N       E                     dE             d eps       ncg     rms          rms(c)
DAV:   1    -0.746768654779E+03   -0.74677E+03   -0.89612E+00  9240   0.167E+01    0.436E+00
DAV:   2    -0.746794412471E+03   -0.25758E-01   -0.16075E+00 10752   0.116E+01    0.492E+00
DAV:   3    -0.746807879859E+03   -0.13467E-01   -0.23670E-01 10800   0.313E+00    0.455E+00
DAV:   4    -0.746817757614E+03   -0.98778E-02   -0.94010E-02  8400   0.445E+00    0.158E+00
DAV:   5    -0.746823113434E+03   -0.53558E-02   -0.21231E-01 10800   0.234E+00    0.100E+00
DAV:   6    -0.746816989481E+03    0.61240E-02   -0.44979E-02 10400   0.179E+00    0.811E-01
DAV:   7    -0.746813699069E+03    0.32904E-02   -0.11504E-02  9288   0.867E-01    0.569E-01
DAV:   8    -0.746812482893E+03    0.12162E-02   -0.55795E-03  8456   0.589E-01    0.359E-01
DAV:   9    -0.746810960655E+03    0.15222E-02   -0.48459E-03  6896   0.787E-01    0.144E-01
DAV:  10    -0.746811596782E+03   -0.63613E-03   -0.74956E-03  7648   0.315E-01    0.154E-01
DAV:  11    -0.746811574951E+03    0.21830E-04   -0.31332E-04  4520   0.162E-01    0.133E-01
DAV:  12    -0.746811530725E+03    0.44227E-04   -0.78490E-05  3600   0.138E-01    0.112E-01
DAV:  13    -0.746811491961E+03    0.38764E-04   -0.12296E-04  3752   0.203E-01    0.401E-02
DAV:  14    -0.746811488828E+03    0.31323E-05   -0.28832E-04  4288   0.121E-01    0.260E-02
DAV:  15    -0.746811502758E+03   -0.13929E-04   -0.94454E-05  3552   0.156E-01    0.170E-02
DAV:  16    -0.746811509720E+03   -0.69627E-05   -0.61919E-05  3456   0.920E-02
   1 F= -.74681151E+03 E0= -.74681151E+03  d E =-.118356E-21
```

Transport needs the bands' slopes within a few kT of each edge, which a uniform mesh smooths over where a valley is narrow. So the levels were found on a 4×4×4 mesh, and its spacing was then halved, up to three times, wherever a band bends sharply near an edge. That gave 43 distinct k-points, 36 of them on the uniform mesh. 13 valence and 5 conduction bands come within 1.2 eV of the edges, and BoltzTraP2 fitted each by a Fourier series that reaches 91 Å in real space. The density, the levels and the fit took 13629 s on 16 CPUs (AMD EPYC).

These are the levels in eV that VASP returned at those k-points, beginning with the nearest to either edge. V1 is the highest valence level and C1 the lowest conduction level.

| k | V3 | V2 | V1 | C1 | C2 | C3 |
| --- | --- | --- | --- | --- | --- | --- |
| (0, 0, 0.5) | 0.8377 | 1.0025 | 1.2117 | 3.5581 | 3.7208 | 3.9996 |
| (0, 0.5, 0) | 0.8716 | 0.9611 | 1.0786 | 3.5480 | 3.7211 | 3.9230 |
| (0.125, 0, 0.5) | 0.8366 | 1.0018 | 1.2102 | 3.5740 | 3.7367 | 3.9984 |
| (0.25, 0, 0.5) | 0.8448 | 0.9961 | 1.2060 | 3.6129 | 3.7782 | 3.9959 |
| (0, 0.125, 0.5) | 0.8399 | 1.0012 | 1.2020 | 3.5724 | 3.7146 | 3.9954 |
| (0, 0.25, 0.25) | 0.8594 | 0.9786 | 1.1568 | 3.5578 | 3.7142 | 3.9627 |
| (0, 0.125, 0.375) | 0.8442 | 0.9950 | 1.1972 | 3.5592 | 3.7172 | 3.9893 |
| (0.5, 0, 0.5) | 0.8758 | 0.9716 | 1.1992 | 3.6711 | 3.8418 | 3.9958 |
| (0.125, −0.125, 0.5) | 0.8470 | 0.9980 | 1.1990 | 3.5847 | 3.7284 | 4.0000 |
| (0.125, −0.125, −0.375) | 0.8266 | 0.9906 | 1.1986 | 3.5660 | 3.7375 | 3.9912 |
| (0, 0, 0.375) | 0.8339 | 1.0095 | 1.1971 | 3.5718 | 3.7184 | 4.0023 |
| (0.25, 0.5, 0) | 0.8472 | 0.9371 | 1.0774 | 3.5634 | 3.8159 | 3.9495 |
| (0.125, 0, 0.375) | 0.8519 | 1.0101 | 1.1913 | 3.5902 | 3.7313 | 4.0041 |
| (0.25, −0.25, −0.25) | 0.8195 | 0.9580 | 1.1588 | 3.5789 | 3.7958 | 3.9782 |
| (0, 0.25, 0.5) | 0.8467 | 0.9968 | 1.1770 | 3.6059 | 3.7060 | 3.9810 |
| (0.25, 0.25, 0) | 0.8408 | 0.9899 | 1.0870 | 3.5834 | 3.8319 | 3.9667 |
| (0.25, 0.25, 0.25) | 0.8666 | 0.9784 | 1.1482 | 3.5871 | 3.8054 | 3.9672 |
| (0.25, 0.5, −0.25) | 0.8637 | 0.9412 | 1.0994 | 3.5876 | 3.8133 | 3.9542 |
| (0.25, 0, −0.25) | 0.8204 | 0.9892 | 1.1715 | 3.6255 | 3.7886 | 4.0103 |
| (0, 0.5, 0.25) | 0.8719 | 0.9760 | 1.1058 | 3.5913 | 3.7263 | 3.9286 |
| (0.25, 0.25, 0.5) | 0.8590 | 0.9834 | 1.1661 | 3.6487 | 3.7735 | 3.9790 |
| (0.25, −0.25, 0.5) | 0.8600 | 0.9842 | 1.1652 | 3.6356 | 3.7639 | 4.0008 |
| (0, 0.25, 0) | 0.8583 | 1.0015 | 1.0904 | 3.5951 | 3.7220 | 3.9656 |
| (0.5, 0.5, 0) | 0.8316 | 0.9435 | 1.0551 | 3.5958 | 3.8897 | 3.9926 |
| (0.5, 0, 0.25) | 0.8604 | 0.9790 | 1.1613 | 3.6541 | 3.8743 | 4.0040 |
| (0, 0, 0.25) | 0.8330 | 1.0239 | 1.1591 | 3.6051 | 3.7121 | 4.0119 |
| (0.5, 0.25, 0.5) | 0.8755 | 0.9602 | 1.1557 | 3.6806 | 3.8365 | 3.9953 |
| (0.25, −0.25, 0) | 0.8247 | 0.9552 | 1.1126 | 3.6090 | 3.8138 | 3.9955 |
| (0.5, 0.25, 0) | 0.8192 | 0.9591 | 1.0957 | 3.6140 | 3.9103 | 3.9971 |
| (0.25, 0, 0.25) | 0.8608 | 1.0244 | 1.1444 | 3.6333 | 3.7857 | 4.0146 |
| (0.5, 0.25, 0.25) | 0.8552 | 0.9497 | 1.1441 | 3.6222 | 3.8780 | 3.9891 |
| (0, 0.5, 0.5) | 0.8678 | 0.9835 | 1.1367 | 3.6387 | 3.7267 | 3.9423 |
| (0.25, 0.5, 0.25) | 0.8779 | 0.9704 | 1.0949 | 3.6257 | 3.8019 | 3.9616 |
| (0.25, 0.25, −0.25) | 0.8408 | 0.9855 | 1.1116 | 3.6334 | 3.8029 | 3.9931 |
| (0.5, 0.5, 0.25) | 0.8753 | 0.9376 | 1.0841 | 3.6346 | 3.8743 | 3.9921 |
| (0.25, 0.5, 0.5) | 0.8797 | 0.9639 | 1.1227 | 3.6588 | 3.7860 | 3.9755 |
| (0.5, 0, 0) | 0.8299 | 0.9972 | 1.1168 | 3.6388 | 3.8964 | 4.0309 |
| (0.25, 0, 0) | 0.8395 | 1.0138 | 1.1072 | 3.6400 | 3.7979 | 4.0430 |
| (0, 0.25, −0.25) | 0.8457 | 1.0311 | 1.1050 | 3.6451 | 3.7091 | 3.9940 |
| (0.5, 0.5, 0.5) | 0.8889 | 0.9349 | 1.1122 | 3.6812 | 3.8442 | 4.0056 |
| (0.5, 0.25, −0.25) | 0.8628 | 0.9718 | 1.1052 | 3.6595 | 3.8741 | 4.0178 |
| (0, 0, 0) | 0.8499 | 1.0422 | 1.0942 | 3.6546 | 3.7001 | 4.0348 |
| (0.25, −0.25, 0.25) | 0.8555 | 1.0176 | 1.0983 | 3.6638 | 3.7812 | 4.0293 |

BoltzTraP2 returned 1.2116 eV for the valence band's top and 3.5480 eV for the conduction band's bottom. Their difference is a gap of 2.336 eV, against 2.334 eV in the run that relaxed the cell, which had rVV10 and other settings. A semilocal gap is too narrow, and a hybrid functional widens it by mixing in exact exchange. In separate runs in our DFT code, the dielectric-dependent hybrid of r²SCAN made this state's gap 1.459 eV wider than r²SCAN did, so for transport the two sides were moved that much further apart. That matters only for carriers that heat excites across it, and leaves the masses as they are.

A series can swing between its points, so 36 further k-points beside the edges were calculated and kept out of the fit:

| k | V1 calculated | V1 fitted | C1 calculated | C1 fitted |
| --- | --- | --- | --- | --- |
| (0.018, −0.007, −0.489) | 1.2117 | 1.2116 | 3.5583 | 3.5583 |
| (0.013, 0.039, 0.472) | 1.2106 | 1.2106 | 3.5587 | 3.5587 |
| (−0.048, 0.024, −0.429) | 1.2041 | 1.2042 | 3.5695 | 3.5697 |
| (−0.088, 0.102, 0.443) | 1.2055 | 1.2056 | 3.5651 | 3.5649 |
| (0.018, 0.243, 0.261) | 1.1599 | 1.1600 | 3.5593 | 3.5592 |
| (0.013, 0.289, 0.222) | 1.1428 | 1.1425 | 3.5572 | 3.5568 |
| (−0.048, 0.274, 0.321) | 1.1671 | 1.1680 | 3.5638 | 3.5647 |
| (−0.088, 0.352, 0.193) | 1.1267 | 1.1258 | 3.5529 | 3.5536 |
| (0.018, 0.243, −0.489) | 1.1774 | 1.1771 | 3.6077 | 3.6079 |
| (0.013, 0.289, 0.472) | 1.1706 | 1.1707 | 3.6087 | 3.6086 |
| (−0.048, 0.274, −0.429) | 1.1576 | 1.1543 | 3.6341 | 3.6303 |
| (−0.088, 0.352, 0.443) | 1.1550 | 1.1547 | 3.6130 | 3.6127 |
| (0.018, 0.493, 0.011) | 1.0788 | 1.0788 | 3.5481 | 3.5481 |
| (0.013, −0.461, −0.028) | 1.0810 | 1.0808 | 3.5484 | 3.5484 |
| (−0.048, −0.476, 0.071) | 1.0787 | 1.0799 | 3.5523 | 3.5525 |
| (−0.088, −0.398, −0.057) | 1.0870 | 1.0869 | 3.5508 | 3.5509 |
| (0.268, −0.007, −0.489) | 1.2056 | 1.2058 | 3.6187 | 3.6185 |
| (0.263, 0.039, 0.472) | 1.2037 | 1.2034 | 3.6185 | 3.6191 |
| (0.202, 0.024, −0.429) | 1.2048 | 1.2057 | 3.6008 | 3.6013 |
| (0.162, 0.102, 0.443) | 1.2021 | 1.2021 | 3.5882 | 3.5899 |
| (0.268, −0.007, −0.239) | 1.1695 | 1.1696 | 3.6284 | 3.6277 |
| (0.263, 0.039, −0.278) | 1.1722 | 1.1726 | 3.6349 | 3.6332 |
| (0.202, 0.024, −0.179) | 1.1476 | 1.1427 | 3.6297 | 3.6316 |
| (0.162, 0.102, −0.307) | 1.1670 | 1.1648 | 3.6259 | 3.6267 |
| (0.268, 0.493, 0.011) | 1.0755 | 1.0759 | 3.5668 | 3.5667 |
| (0.263, −0.461, −0.028) | 1.0809 | 1.0806 | 3.5667 | 3.5661 |
| (0.202, −0.476, 0.071) | 1.0812 | 1.0812 | 3.5714 | 3.5726 |
| (0.162, −0.398, −0.057) | 1.0973 | 1.0949 | 3.5571 | 3.5580 |
| (0.268, −0.257, −0.239) | 1.1547 | 1.1547 | 3.5820 | 3.5816 |
| (0.263, −0.211, −0.278) | 1.1706 | 1.1714 | 3.5870 | 3.5873 |
| (0.202, −0.226, −0.179) | 1.1520 | 1.1508 | 3.5745 | 3.5749 |
| (0.162, −0.148, −0.307) | 1.1867 | 1.1865 | 3.5704 | 3.5712 |
| (−0.482, −0.007, −0.489) | 1.1992 | 1.1991 | 3.6706 | 3.6706 |
| (−0.487, 0.039, 0.472) | 1.1981 | 1.1983 | 3.6695 | 3.6696 |
| (0.452, 0.024, −0.429) | 1.1951 | 1.1958 | 3.6698 | 3.6683 |
| (0.412, 0.102, 0.443) | 1.1924 | 1.1928 | 3.6586 | 3.6598 |

Over all the bands, weighted by how near each level is to its edge, the root mean square miss is 1.2 meV. The series doesn't overshoot the calculated edges.

#### Valleys and band edges

A valley is a minimum of a band's distance from the gap. Minima with a barrier of under 15 meV between them count as one valley, which is placed at a point of symmetry if it holds one, and its depth is that of its lowest point. These lie within 0.3 eV of their edge. Copies are those that symmetry makes, less any that are joined in that way, and more copies or bands hold more carriers at the same energy.

| Carriers | k | Depth (eV) | Copies | Bands |
| --- | --- | --- | --- | --- |
| holes | (0, 0, 0.5) | 0.000 | 1 | 1 |
| holes | (0, 0, 0) | 0.169 | 1 | 1 |
| electrons | (0, 0.5, 0) | 0.000 | 1 | 1 |
| electrons | (0, 0, 0) | 0.152 | 1 | 1 |

The highest valence band is 0.16 eV wide among the calculated points, and the lowest conduction band 0.13 eV.

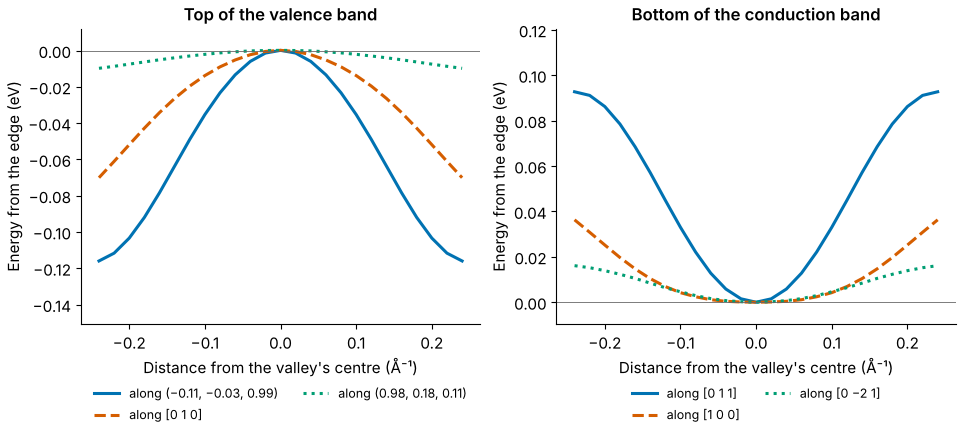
The interpolated bands of state S1 of K2Tl2Ag2Sn9Au3Cl27 (S2) near each edge, in r²SCAN, along the three principal axes of that side's conductivity. Thick lines are the band at the edge, and thin ones any of the next three that come into view. The two panels have their own scales.

The band at the holes' edge, in eV from that edge, through k = (0, 0, 0.5):

| Distance (Å⁻¹) | Along (−0.11, −0.03, 0.99) | Along [0 1 0] | Along (0.98, 0.18, 0.11) |
| --- | --- | --- | --- |
| −0.24 | −0.1160 | −0.0701 | −0.0098 |
| −0.22 | −0.1117 | −0.0611 | −0.0087 |
| −0.20 | −0.1034 | −0.0519 | −0.0075 |
| −0.18 | −0.0920 | −0.0428 | −0.0063 |
| −0.16 | −0.0784 | −0.0342 | −0.0051 |
| −0.14 | −0.0637 | −0.0264 | −0.0040 |
| −0.12 | −0.0490 | −0.0196 | −0.0030 |
| −0.10 | −0.0353 | −0.0138 | −0.0021 |
| −0.08 | −0.0233 | −0.0090 | −0.0013 |
| −0.06 | −0.0134 | −0.0052 | −0.0007 |
| −0.04 | −0.0060 | −0.0023 | −0.0002 |
| −0.02 | −0.0014 | −0.0005 | 0.0000 |
| 0.00 | 0.0001 | 0.0001 | 0.0001 |
| 0.02 | −0.0014 | −0.0005 | 0.0000 |
| 0.04 | −0.0060 | −0.0023 | −0.0002 |
| 0.06 | −0.0134 | −0.0052 | −0.0007 |
| 0.08 | −0.0233 | −0.0090 | −0.0013 |
| 0.10 | −0.0353 | −0.0138 | −0.0021 |
| 0.12 | −0.0490 | −0.0196 | −0.0030 |
| 0.14 | −0.0637 | −0.0264 | −0.0040 |
| 0.16 | −0.0784 | −0.0342 | −0.0051 |
| 0.18 | −0.0920 | −0.0428 | −0.0063 |
| 0.20 | −0.1034 | −0.0519 | −0.0075 |
| 0.22 | −0.1117 | −0.0611 | −0.0087 |
| 0.24 | −0.1160 | −0.0701 | −0.0098 |

Its rise is its mean move away from the gap at ±0.04 Å⁻¹, and a parabola has m/mₑ = 3.81 eV Å² × k² over that rise. These masses are the fitted series' at this one point, and the next section's average over all the warm carriers. A rise that is smaller than the fit's miss of 1.2 meV gives only a rough one.

| Along | Rise (meV) | Mass (mₑ) |
| --- | --- | --- |
| (−0.11, −0.03, 0.99) | 6.10 | 1.0 |
| [0 1 0] | 2.40 | 2.5 |
| (0.98, 0.18, 0.11) | 0.30 | 20 |

The band at the electrons' edge, in eV from that edge, through k = (0, 0.5, 0):

| Distance (Å⁻¹) | Along [0 1 1] | Along [1 0 0] | Along [0 −2 1] |
| --- | --- | --- | --- |
| −0.24 | 0.0927 | 0.0363 | 0.0161 |
| −0.22 | 0.0911 | 0.0308 | 0.0152 |
| −0.20 | 0.0862 | 0.0252 | 0.0139 |
| −0.18 | 0.0785 | 0.0197 | 0.0123 |
| −0.16 | 0.0685 | 0.0147 | 0.0105 |
| −0.14 | 0.0571 | 0.0104 | 0.0084 |
| −0.12 | 0.0449 | 0.0069 | 0.0064 |
| −0.10 | 0.0330 | 0.0042 | 0.0046 |
| −0.08 | 0.0221 | 0.0024 | 0.0029 |
| −0.06 | 0.0128 | 0.0011 | 0.0016 |
| −0.04 | 0.0058 | 0.0004 | 0.0007 |
| −0.02 | 0.0015 | 0.0001 | 0.0002 |
| 0.00 | 0.0000 | 0.0000 | 0.0000 |
| 0.02 | 0.0015 | 0.0001 | 0.0002 |
| 0.04 | 0.0058 | 0.0004 | 0.0007 |
| 0.06 | 0.0128 | 0.0011 | 0.0016 |
| 0.08 | 0.0221 | 0.0024 | 0.0029 |
| 0.10 | 0.0330 | 0.0042 | 0.0046 |
| 0.12 | 0.0449 | 0.0069 | 0.0064 |
| 0.14 | 0.0571 | 0.0104 | 0.0084 |
| 0.16 | 0.0685 | 0.0147 | 0.0105 |
| 0.18 | 0.0785 | 0.0197 | 0.0123 |
| 0.20 | 0.0862 | 0.0252 | 0.0139 |
| 0.22 | 0.0911 | 0.0308 | 0.0152 |
| 0.24 | 0.0927 | 0.0363 | 0.0161 |

Its rises and masses are found in the same way. A rise that is smaller than the fit's miss gives only a rough mass.

| Along | Rise (meV) | Mass (mₑ) |
| --- | --- | --- |
| [0 1 1] | 5.80 | 1.1 |
| [1 0 0] | 0.40 | 15 |
| [0 −2 1] | 0.70 | 8.7 |

#### Effective masses

The mass that counts for conduction averages over every valley and band that the carriers occupy. With one time τ between collisions, σ = ne²τ/m, so the calculated σ/τ and n give the tensor 1/m without any knowledge of τ.

For holes at 300 K, BoltzTraP2 returned these densities and conductivities, with σ/τ in 10¹⁶ S/(m s):

| Fermi level into the band (eV) | Holes per cm³ | xx | xy | xz | yy | yz | zz |
| --- | --- | --- | --- | --- | --- | --- | --- |
| −0.250 | 1.06×10¹⁶ | 0.0011 | −0.0015 | −0.0020 | 0.0089 | −0.0005 | 0.0180 |
| −0.230 | 2.30×10¹⁶ | 0.0024 | −0.0032 | −0.0042 | 0.0192 | −0.0010 | 0.0390 |
| −0.210 | 4.98×10¹⁶ | 0.0052 | −0.0070 | −0.0092 | 0.0417 | −0.0023 | 0.0846 |
| −0.190 | 1.08×10¹⁷ | 0.0114 | −0.0151 | −0.0199 | 0.0904 | −0.0049 | 0.1832 |
| −0.170 | 2.34×10¹⁷ | 0.0246 | −0.0327 | −0.0432 | 0.1958 | −0.0106 | 0.3970 |
| −0.150 | 5.07×10¹⁷ | 0.0534 | −0.0707 | −0.0935 | 0.4242 | −0.0231 | 0.8599 |
| −0.130 | 1.10×10¹⁸ | 0.1154 | −0.1531 | −0.2022 | 0.9179 | −0.0500 | 1.8607 |
| −0.110 | 2.37×10¹⁸ | 0.2492 | −0.3306 | −0.4364 | 1.9824 | −0.1086 | 4.0179 |
| −0.090 | 5.11×10¹⁸ | 0.5354 | −0.7110 | −0.9366 | 4.2633 | −0.2362 | 8.6375 |
| −0.070 | 1.09×10¹⁹ | 1.1391 | −1.5154 | −1.9883 | 9.0868 | −0.5153 | 18.3961 |
| −0.050 | 2.30×10¹⁹ | 2.3746 | −3.1710 | −4.1261 | 19.0152 | −1.1308 | 38.4356 |
| −0.030 | 4.72×10¹⁹ | 4.7627 | −6.4012 | −8.1966 | 38.3939 | −2.5021 | 77.3712 |
| −0.010 | 9.23×10¹⁹ | 8.9405 | −12.1226 | −15.0933 | 72.7720 | −5.5600 | 145.8750 |

Between those rows, the 1.0×10¹⁷ holes per cm³ of a net doping of 10¹⁷ have this σ/τ, in the same unit:

```
    0.010534    -0.013964    -0.018461
   -0.013964     0.083732    -0.004546
   -0.018461    -0.004546     0.169755
```

Dividing by ne²/mₑ = 0.2818, also in that unit, gives 1/m in 1/mₑ:

```
    0.03738    -0.04955    -0.06551
   -0.04955     0.29714    -0.01613
   -0.06551    -0.01613     0.60241
```

Its principal masses are 1.6 along (−0.11, −0.03, 0.99), 3.3 along [0 1 0] and over 30 along (0.98, 0.18, 0.11). The conductivity mass of grains side by side is their harmonic mean, 3.20 mₑ. The Fermi level lies 0.192 eV from the edge, inside the gap, where one parabolic band of free electrons would hold 1.49×10¹⁶ per cm³. The density-of-states mass is therefore (1.00×10¹⁷/1.49×10¹⁶)^(2/3) = 3.55 mₑ.

With four different tenths of the k-points left out of the fit, though never the two at the edges, the conductivity mass is 3.229, 3.183, 3.202 and 3.184. Its largest change, 0.027 mₑ, is taken as the error from the sampling.

For electrons at 300 K, BoltzTraP2 returned these densities and conductivities, with σ/τ in 10¹⁶ S/(m s):

| Fermi level into the band (eV) | Electrons per cm³ | xx | xy | xz | yy | yz | zz |
| --- | --- | --- | --- | --- | --- | --- | --- |
| −0.250 | 1.33×10¹⁶ | 0.0071 | −0.0002 | −0.0014 | 0.0060 | 0.0074 | 0.0200 |
| −0.230 | 2.87×10¹⁶ | 0.0153 | −0.0004 | −0.0031 | 0.0129 | 0.0161 | 0.0434 |
| −0.210 | 6.23×10¹⁶ | 0.0332 | −0.0009 | −0.0066 | 0.0280 | 0.0349 | 0.0941 |
| −0.190 | 1.35×10¹⁷ | 0.0720 | −0.0019 | −0.0144 | 0.0607 | 0.0756 | 0.2040 |
| −0.170 | 2.92×10¹⁷ | 0.1560 | −0.0042 | −0.0312 | 0.1315 | 0.1639 | 0.4420 |
| −0.150 | 6.33×10¹⁷ | 0.3378 | −0.0092 | −0.0675 | 0.2848 | 0.3549 | 0.9573 |
| −0.130 | 1.37×10¹⁸ | 0.7309 | −0.0198 | −0.1462 | 0.6162 | 0.7677 | 2.0711 |
| −0.110 | 2.96×10¹⁸ | 1.5783 | −0.0430 | −0.3166 | 1.3301 | 1.6568 | 4.4713 |
| −0.090 | 6.38×10¹⁸ | 3.3932 | −0.0930 | −0.6841 | 2.8577 | 3.5576 | 9.6082 |
| −0.070 | 1.36×10¹⁹ | 7.2276 | −0.2011 | −1.4732 | 6.0783 | 7.5579 | 20.4452 |
| −0.050 | 2.88×10¹⁹ | 15.1032 | −0.4324 | −3.1470 | 12.6646 | 15.7076 | 42.6372 |
| −0.030 | 5.89×10¹⁹ | 30.3970 | −0.9182 | −6.6042 | 25.3526 | 31.2757 | 85.5042 |

Between those rows, the 1.0×10¹⁷ electrons per cm³ of a net doping of 10¹⁷ have this σ/τ, in the same unit:

```
    0.053339    -0.001444    -0.010652
   -0.001444     0.044979     0.056052
   -0.010652     0.056052     0.151174
```

Dividing by ne²/mₑ = 0.2818, also in that unit, gives 1/m in 1/mₑ:

```
    0.18928    -0.00512    -0.03780
   -0.00512     0.15962     0.19891
   -0.03780     0.19891     0.53647
```

Its principal masses are 1.6 along [0 1 1], 5.3 along [1 0 0] and 14 along [0 2 −1]. The conductivity mass of grains side by side is their harmonic mean, 3.39 mₑ. The Fermi level lies 0.198 eV from the edge, inside the gap, where one parabolic band of free electrons would hold 1.20×10¹⁶ per cm³. The density-of-states mass is therefore (1.00×10¹⁷/1.20×10¹⁶)^(2/3) = 4.12 mₑ.

With four different tenths of the k-points left out of the fit, though never the two at the edges, the conductivity mass is 3.420, 3.368, 3.460 and 3.451. Its largest change, 0.072 mₑ, is taken as the error from the sampling. BoltzTraP2's four fits and sums, for both carriers, took 8 s on 4 CPUs (AMD EPYC).

Hotter carriers reach further from the edge, where a band is no longer a parabola and other valleys begin:

| Carriers | T (K) | Lightest | Middle | Heaviest | Conductivity mass | Density-of-states mass |
| --- | --- | --- | --- | --- | --- | --- |
| holes | 300 | 1.64 | 3.27 | over 30 | 3.20 | 3.55 |
| holes | 600 | 2.96 | 5.68 | over 30 | 5.66 | 3.27 |
| holes | 900 | 4.77 | 8.84 | over 30 | 8.90 | 3.05 |
| electrons | 300 | 1.60 | 5.34 | 13.7 | 3.39 | 4.12 |
| electrons | 600 | 2.96 | 7.74 | 21.3 | 5.83 | 3.63 |
| electrons | 900 | 4.65 | 8.72 | over 30 | 8.26 | 3.21 |

#### The undoped crystal

A band holds carriers as N = 2(m kT/2πħ²)^(3/2) levels at its edge would, with m the density-of-states mass above. Heat then excites nᵢ = √(N_c N_v) exp(−E_g/2kT) of each kind. The gap is 2.336 + 1.459 = 3.795 eV, with the correction from the dielectric-dependent hybrid of r²SCAN, and is kept at its value for atoms at rest. Hybrids differ in how much exact exchange they mix in, and so in the gap. In the calculation of this polymorph's optics, HSE06 widens it by 2.901 − 2.349 = 0.552 eV. That would multiply nᵢ at 300 K by exp((1.459 − 0.552) eV/2kT), which is about 4.2×10⁷, and shows how uncertain nᵢ is.

| T (K) | N_c (per cm³) | N_v (per cm³) | E_g/2kT | nᵢ (per cm³) | Fermi level above the valence top (eV) |
| --- | --- | --- | --- | --- | --- |
| 300 | 2.10×10²⁰ | 1.68×10²⁰ | 73.41 | 2.47×10⁻¹² | 1.895 |
| 600 | 4.90×10²⁰ | 4.20×10²⁰ | 36.70 | 52100 | 1.894 |
| 900 | 7.50×10²⁰ | 6.95×10²⁰ | 24.47 | 1.71×10¹⁰ | 1.895 |

#### Limits

A mass's error bar is its largest change when a tenth of the k-points is left out of the fit. That covers the sampling alone, and not the functional or the model. Along [1 0 0] and (0.07, 0.91, −0.41) the electrons' mass is over 3, so their motion that way would be by hopping, and band transport's values along it aren't to be believed. Spin–orbit coupling is left out of S2 and S1, though heavy elements make up much of a band edge in the run that relaxed the cell, so that side's mass is uncertain. No Boltzmann mobility of S2 is given for holes. The holes' conductivity mass is over 3 electron masses, so they would go only about an atomic spacing between collisions, and band transport doesn't describe them. No Boltzmann mobility of S2 is given for electrons. It would need the static permittivity and the elastic constants of this cell from DFT. Whether the crystal can be doped is a question for its defects.

## Thermoelectric transport

The bands are VASP's, in r²SCAN, with a Hubbard U where the polymorph has one.

### Thermoelectric transport in K2Tl2Ag2Sn9Au3Cl27 (S2)

State S2 stands for the polymorph. Values are also given for S1, which has no share of its own. The bands, and any rates of scattering, are those of the calculation of the carriers.

### Ordering S2

#### From the bands alone

The Seebeck coefficient S is the mean entropy that a carrier takes with it, over its charge. It depends on how the time between collisions changes with energy, and not on its size, so with few carriers, all of one kind, the bands nearly settle it. Rigid bands are filled to each doping. Two simple models show how much it hangs on the scattering: one time for all carriers, and a rate in proportion to the density of states, as sound waves give. σ/τ is the conductivity for each second of that one time. A mean S is tr(σS)/tr σ, in which each direction counts by its conductivity, so off-diagonal terms can put it outside the three entries shown. The second model's rate can turn the sign of S, which is that model's doing and no prediction. Where heat excites about as many carriers as the doping gives, electrons and holes cancel in S, which then hangs on the gap and on the ratio of their times.

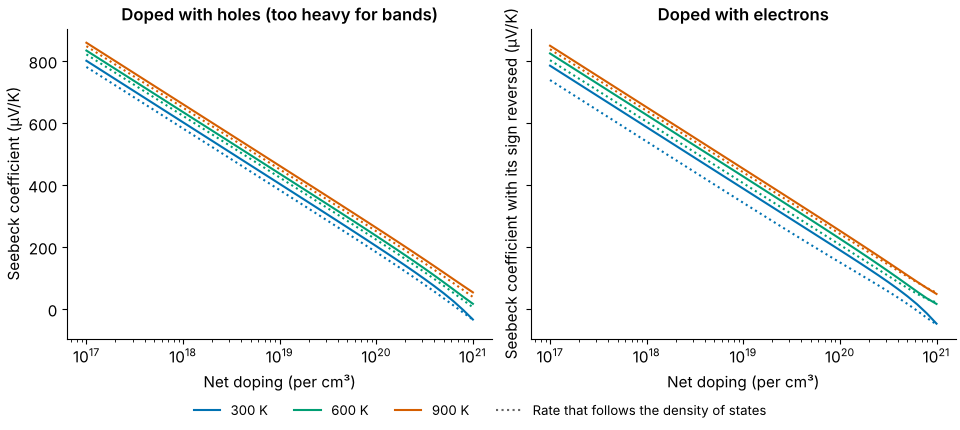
The Seebeck coefficient of state S2 of K2Tl2Ag2Sn9Au3Cl27 from its bands alone, for grains side by side. Solid lines give every carrier the same time between collisions, and dotted ones a rate of scattering in proportion to the density of states. Where the carriers are too heavy for bands, the values are only formal.

With holes, which are too heavy for band transport, so that these are formal values, BoltzTraP2's sums give the following, with S in μV/K:

| T (K) | Net doping per cm³ | Fermi level into the band (eV) | S xx | S yy | S zz | Mean S | Mean S in the second model | σ/τ (S/(m s)) |
| --- | --- | --- | --- | --- | --- | --- | --- | --- |
| 300 | 10¹⁷ | −0.199 | +836 | +804 | +798 | +801 | +781 | 7.70×10¹⁴ |
| 300 | 3×10¹⁷ | −0.170 | +741 | +710 | +703 | +706 | +686 | 2.31×10¹⁵ |
| 300 | 10¹⁸ | −0.139 | +637 | +606 | +599 | +602 | +582 | 7.69×10¹⁵ |
| 300 | 3×10¹⁸ | −0.111 | +543 | +511 | +505 | +508 | +488 | 2.30×10¹⁶ |
| 300 | 10¹⁹ | −0.079 | +439 | +407 | +401 | +404 | +384 | 7.65×10¹⁶ |
| 300 | 3×10¹⁹ | −0.050 | +344 | +312 | +305 | +308 | +289 | 2.26×10¹⁷ |
| 300 | 10²⁰ | −0.015 | +240 | +206 | +199 | +203 | +183 | 7.17×10¹⁷ |
| 300 | 3×10²⁰ | +0.024 | +142 | +105 | +97 | +102 | +83 | 1.82×10¹⁸ |
| 300 | 10²¹ | +0.093 | +34 | −25 | −49 | −34 | −34 | 2.56×10¹⁸ |
| 600 | 10¹⁷ | −0.441 | +887 | +838 | +827 | +834 | +821 | 4.28×10¹⁴ |
| 600 | 3×10¹⁷ | −0.384 | +792 | +744 | +732 | +739 | +727 | 1.28×10¹⁵ |
| 600 | 10¹⁸ | −0.322 | +688 | +640 | +629 | +635 | +623 | 4.28×10¹⁵ |
| 600 | 3×10¹⁸ | −0.265 | +594 | +545 | +534 | +540 | +528 | 1.28×10¹⁶ |
| 600 | 10¹⁹ | −0.202 | +490 | +441 | +430 | +437 | +424 | 4.25×10¹⁶ |
| 600 | 3×10¹⁹ | −0.145 | +395 | +346 | +335 | +341 | +329 | 1.26×10¹⁷ |
| 600 | 10²⁰ | −0.079 | +291 | +241 | +228 | +236 | +223 | 4.00×10¹⁷ |
| 600 | 3×10²⁰ | −0.013 | +197 | +141 | +126 | +135 | +124 | 1.03×10¹⁸ |
| 600 | 10²¹ | +0.084 | +104 | +28 | −1 | +17 | +5 | 1.88×10¹⁸ |
| 900 | 10¹⁷ | −0.699 | +924 | +865 | +850 | +859 | +848 | 2.70×10¹⁴ |
| 900 | 3×10¹⁷ | −0.613 | +829 | +770 | +755 | +764 | +753 | 8.09×10¹⁴ |
| 900 | 10¹⁸ | −0.520 | +725 | +666 | +652 | +660 | +649 | 2.70×10¹⁵ |
| 900 | 3×10¹⁸ | −0.435 | +631 | +572 | +557 | +566 | +555 | 8.08×10¹⁵ |
| 900 | 10¹⁹ | −0.341 | +527 | +468 | +453 | +462 | +451 | 2.68×10¹⁶ |
| 900 | 3×10¹⁹ | −0.255 | +432 | +373 | +358 | +367 | +356 | 7.95×10¹⁶ |
| 900 | 10²⁰ | −0.159 | +329 | +268 | +252 | +262 | +251 | 2.54×10¹⁷ |
| 900 | 3×10²⁰ | −0.065 | +235 | +171 | +153 | +164 | +152 | 6.75×10¹⁷ |
| 900 | 10²¹ | +0.060 | +137 | +62 | +37 | +54 | +39 | 1.44×10¹⁸ |

With four different tenths of the k-points left out of the fit, the mean S at 300 K and 10¹⁹ holes per cm³ is +401.3, +403.3, +402.4 and +402.8.

With electrons, BoltzTraP2's sums give the following, with S in μV/K:

| T (K) | Net doping per cm³ | Fermi level into the band (eV) | S xx | S yy | S zz | Mean S | Mean S in the second model | σ/τ (S/(m s)) |
| --- | --- | --- | --- | --- | --- | --- | --- | --- |
| 300 | 10¹⁷ | −0.184 | −787 | −778 | −788 | −785 | −738 | 9.49×10¹⁴ |
| 300 | 3×10¹⁷ | −0.156 | −693 | −684 | −694 | −690 | −644 | 2.85×10¹⁵ |
| 300 | 10¹⁸ | −0.125 | −589 | −580 | −590 | −586 | −540 | 9.49×10¹⁵ |
| 300 | 3×10¹⁸ | −0.096 | −494 | −485 | −495 | −492 | −446 | 2.84×10¹⁶ |
| 300 | 10¹⁹ | −0.064 | −390 | −382 | −392 | −388 | −343 | 9.41×10¹⁶ |
| 300 | 3×10¹⁹ | −0.035 | −296 | −288 | −297 | −294 | −250 | 2.77×10¹⁷ |
| 300 | 10²⁰ | +0.001 | −191 | −186 | −194 | −190 | −150 | 8.64×10¹⁷ |
| 300 | 3×10²⁰ | +0.041 | −94 | −92 | −98 | −92 | −61 | 2.12×10¹⁸ |
| 300 | 10²¹ | +0.112 | +9 | +53 | +51 | +47 | +50 | 2.64×10¹⁸ |
| 600 | 10¹⁷ | −0.423 | −847 | −820 | −822 | −824 | −803 | 5.26×10¹⁴ |
| 600 | 3×10¹⁷ | −0.366 | −753 | −725 | −727 | −730 | −708 | 1.58×10¹⁵ |
| 600 | 10¹⁸ | −0.304 | −649 | −622 | −623 | −626 | −604 | 5.26×10¹⁵ |
| 600 | 3×10¹⁸ | −0.247 | −554 | −527 | −528 | −531 | −509 | 1.58×10¹⁶ |
| 600 | 10¹⁹ | −0.184 | −450 | −423 | −425 | −427 | −406 | 5.22×10¹⁶ |
| 600 | 3×10¹⁹ | −0.126 | −356 | −328 | −329 | −332 | −311 | 1.54×10¹⁷ |
| 600 | 10²⁰ | −0.061 | −253 | −222 | −223 | −227 | −207 | 4.86×10¹⁷ |
| 600 | 3×10²⁰ | +0.007 | −162 | −121 | −120 | −127 | −112 | 1.23×10¹⁸ |
| 600 | 10²¹ | +0.112 | −97 | +4 | +20 | −16 | −21 | 2.10×10¹⁸ |
| 900 | 10¹⁷ | −0.674 | −888 | −846 | −838 | −849 | −838 | 3.52×10¹⁴ |
| 900 | 3×10¹⁷ | −0.589 | −793 | −751 | −744 | −755 | −743 | 1.06×10¹⁵ |
| 900 | 10¹⁸ | −0.495 | −689 | −647 | −640 | −651 | −639 | 3.52×10¹⁵ |
| 900 | 3×10¹⁸ | −0.410 | −595 | −553 | −545 | −556 | −545 | 1.05×10¹⁶ |
| 900 | 10¹⁹ | −0.316 | −491 | −449 | −441 | −452 | −441 | 3.50×10¹⁶ |
| 900 | 3×10¹⁹ | −0.230 | −397 | −354 | −346 | −357 | −346 | 1.04×10¹⁷ |
| 900 | 10²⁰ | −0.133 | −294 | −249 | −240 | −252 | −242 | 3.30×10¹⁷ |
| 900 | 3×10²⁰ | −0.037 | −202 | −151 | −138 | −155 | −148 | 8.67×10¹⁷ |
| 900 | 10²¹ | +0.101 | −109 | −44 | −9 | −49 | −52 | 1.80×10¹⁸ |

With four different tenths of the k-points left out of the fit, the mean S at 300 K and 10¹⁹ electrons per cm³ is −387.3, −387.1, −387.8 and −388.5.

### Ordering S1

#### From the bands alone

The Seebeck coefficient S is the mean entropy that a carrier takes with it, over its charge. It depends on how the time between collisions changes with energy, and not on its size, so with few carriers, all of one kind, the bands nearly settle it. Rigid bands are filled to each doping. Two simple models show how much it hangs on the scattering: one time for all carriers, and a rate in proportion to the density of states, as sound waves give. σ/τ is the conductivity for each second of that one time. A mean S is tr(σS)/tr σ, in which each direction counts by its conductivity, so off-diagonal terms can put it outside the three entries shown. The second model's rate can turn the sign of S, which is that model's doing and no prediction. Where heat excites about as many carriers as the doping gives, electrons and holes cancel in S, which then hangs on the gap and on the ratio of their times.

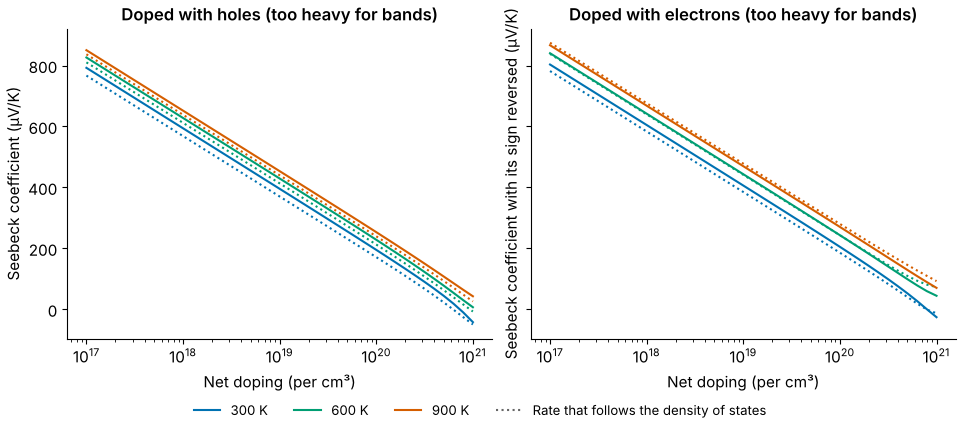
The Seebeck coefficient of state S1 of K2Tl2Ag2Sn9Au3Cl27 (S2) from its bands alone, for grains side by side. Solid lines give every carrier the same time between collisions, and dotted ones a rate of scattering in proportion to the density of states. Where the carriers are too heavy for bands, the values are only formal.

With holes, which are too heavy for band transport, so that these are formal values, BoltzTraP2's sums give the following, with S in μV/K:

| T (K) | Net doping per cm³ | Fermi level into the band (eV) | S xx | S yy | S zz | Mean S | Mean S in the second model | σ/τ (S/(m s)) |
| --- | --- | --- | --- | --- | --- | --- | --- | --- |
| 300 | 10¹⁷ | −0.192 | +802 | +793 | +794 | +792 | +767 | 8.80×10¹⁴ |
| 300 | 3×10¹⁷ | −0.164 | +707 | +698 | +699 | +698 | +672 | 2.64×10¹⁵ |
| 300 | 10¹⁸ | −0.132 | +603 | +594 | +595 | +594 | +569 | 8.79×10¹⁵ |
| 300 | 3×10¹⁸ | −0.104 | +509 | +500 | +500 | +499 | +474 | 2.63×10¹⁶ |
| 300 | 10¹⁹ | −0.072 | +405 | +396 | +396 | +395 | +370 | 8.74×10¹⁶ |
| 300 | 3×10¹⁹ | −0.043 | +312 | +300 | +301 | +300 | +275 | 2.58×10¹⁷ |
| 300 | 10²⁰ | −0.007 | +213 | +195 | +195 | +195 | +171 | 8.16×10¹⁷ |
| 300 | 3×10²⁰ | +0.033 | +128 | +94 | +92 | +95 | +72 | 2.05×10¹⁸ |
| 300 | 10²¹ | +0.106 | +73 | −40 | −60 | −42 | −50 | 2.68×10¹⁸ |
| 600 | 10¹⁷ | −0.431 | +895 | +828 | +821 | +826 | +810 | 4.98×10¹⁴ |
| 600 | 3×10¹⁷ | −0.375 | +800 | +733 | +726 | +732 | +716 | 1.49×10¹⁵ |
| 600 | 10¹⁸ | −0.312 | +696 | +629 | +622 | +628 | +612 | 4.97×10¹⁵ |
| 600 | 3×10¹⁸ | −0.255 | +602 | +535 | +527 | +533 | +517 | 1.49×10¹⁶ |
| 600 | 10¹⁹ | −0.193 | +498 | +431 | +423 | +429 | +413 | 4.94×10¹⁶ |
| 600 | 3×10¹⁹ | −0.135 | +404 | +335 | +328 | +334 | +318 | 1.46×10¹⁷ |
| 600 | 10²⁰ | −0.069 | +303 | +230 | +221 | +228 | +212 | 4.62×10¹⁷ |
| 600 | 3×10²⁰ | −0.002 | +216 | +130 | +119 | +127 | +112 | 1.18×10¹⁸ |
| 600 | 10²¹ | +0.099 | +136 | +15 | −14 | +7 | −7 | 2.02×10¹⁸ |
| 900 | 10¹⁷ | −0.686 | +939 | +854 | +841 | +850 | +837 | 3.17×10¹⁴ |
| 900 | 3×10¹⁷ | −0.601 | +844 | +760 | +747 | +756 | +742 | 9.50×10¹⁴ |
| 900 | 10¹⁸ | −0.507 | +740 | +656 | +643 | +652 | +638 | 3.17×10¹⁵ |
| 900 | 3×10¹⁸ | −0.422 | +646 | +561 | +548 | +557 | +544 | 9.49×10¹⁵ |
| 900 | 10¹⁹ | −0.328 | +542 | +457 | +444 | +453 | +440 | 3.15×10¹⁶ |
| 900 | 3×10¹⁹ | −0.242 | +447 | +362 | +349 | +358 | +345 | 9.32×10¹⁶ |
| 900 | 10²⁰ | −0.146 | +345 | +257 | +243 | +253 | +239 | 2.97×10¹⁷ |
| 900 | 3×10²⁰ | −0.051 | +252 | +160 | +143 | +155 | +141 | 7.80×10¹⁷ |
| 900 | 10²¹ | +0.078 | +151 | +50 | +23 | +43 | +26 | 1.58×10¹⁸ |

With four different tenths of the k-points left out of the fit, the mean S at 300 K and 10¹⁹ holes per cm³ is +394.4, +394.2, +395.2 and +393.9.

With electrons, which are too heavy for band transport, so that these are formal values, BoltzTraP2's sums give the following, with S in μV/K:

| T (K) | Net doping per cm³ | Fermi level into the band (eV) | S xx | S yy | S zz | Mean S | Mean S in the second model | σ/τ (S/(m s)) |
| --- | --- | --- | --- | --- | --- | --- | --- | --- |
| 300 | 10¹⁷ | −0.198 | −810 | −808 | −812 | −803 | −782 | 8.32×10¹⁴ |
| 300 | 3×10¹⁷ | −0.169 | −715 | −713 | −718 | −709 | −687 | 2.49×10¹⁵ |
| 300 | 10¹⁸ | −0.138 | −611 | −609 | −614 | −605 | −583 | 8.31×10¹⁵ |
| 300 | 3×10¹⁸ | −0.110 | −517 | −514 | −519 | −510 | −489 | 2.49×10¹⁶ |
| 300 | 10¹⁹ | −0.078 | −413 | −411 | −415 | −406 | −385 | 8.26×10¹⁶ |
| 300 | 3×10¹⁹ | −0.049 | −317 | −315 | −320 | −311 | −290 | 2.45×10¹⁷ |
| 300 | 10²⁰ | −0.014 | −212 | −209 | −214 | −205 | −186 | 7.75×10¹⁷ |
| 300 | 3×10²⁰ | +0.024 | −114 | −107 | −113 | −104 | −88 | 1.97×10¹⁸ |
| 300 | 10²¹ | +0.093 | −50 | +48 | +41 | +26 | +13 | 2.78×10¹⁸ |
| 600 | 10¹⁷ | −0.439 | −885 | −832 | −834 | −840 | −838 | 4.83×10¹⁴ |
| 600 | 3×10¹⁷ | −0.383 | −791 | −738 | −739 | −746 | −744 | 1.45×10¹⁵ |
| 600 | 10¹⁸ | −0.320 | −687 | −634 | −635 | −642 | −640 | 4.83×10¹⁵ |
| 600 | 3×10¹⁸ | −0.263 | −592 | −539 | −540 | −547 | −545 | 1.45×10¹⁶ |
| 600 | 10¹⁹ | −0.201 | −489 | −435 | −436 | −443 | −441 | 4.80×10¹⁶ |
| 600 | 3×10¹⁹ | −0.143 | −394 | −340 | −341 | −348 | −347 | 1.42×10¹⁷ |
| 600 | 10²⁰ | −0.078 | −292 | −233 | −234 | −243 | −243 | 4.53×10¹⁷ |
| 600 | 3×10²⁰ | −0.011 | −204 | −131 | −131 | −145 | −150 | 1.19×10¹⁸ |
| 600 | 10²¹ | +0.091 | −132 | 0 | +10 | −44 | −73 | 2.35×10¹⁸ |
| 900 | 10¹⁷ | −0.692 | −921 | −854 | −847 | −867 | −875 | 3.41×10¹⁴ |
| 900 | 3×10¹⁷ | −0.607 | −826 | −759 | −752 | −772 | −780 | 1.02×10¹⁵ |
| 900 | 10¹⁸ | −0.513 | −723 | −655 | −649 | −668 | −676 | 3.41×10¹⁵ |
| 900 | 3×10¹⁸ | −0.428 | −628 | −561 | −554 | −573 | −582 | 1.02×10¹⁶ |
| 900 | 10¹⁹ | −0.334 | −524 | −457 | −450 | −470 | −478 | 3.39×10¹⁶ |
| 900 | 3×10¹⁹ | −0.248 | −430 | −362 | −355 | −375 | −383 | 1.01×10¹⁷ |
| 900 | 10²⁰ | −0.151 | −327 | −256 | −248 | −270 | −280 | 3.24×10¹⁷ |
| 900 | 3×10²⁰ | −0.056 | −234 | −157 | −147 | −174 | −187 | 8.77×10¹⁷ |
| 900 | 10²¹ | +0.079 | −128 | −45 | −18 | −70 | −92 | 2.06×10¹⁸ |

With four different tenths of the k-points left out of the fit, the mean S at 300 K and 10¹⁹ electrons per cm³ is −407.0, −404.1, −405.0 and −405.7.

#### Limits

The error bar on a Seebeck coefficient from the bands alone is its largest change when a tenth of the k-points is left out of the fit. That covers the sampling alone, and not the functional or the model. Along [1 0 0] and (0.07, 0.91, −0.41) the electrons' mass is over 3, so their motion that way would be by hopping, and band transport's values along it aren't to be believed. Spin–orbit coupling is left out of S2 and S1, though heavy elements make up much of a band edge in the run that relaxed the cell, so that side's mass is uncertain. No power factor of S2 is given for holes. The holes' conductivity mass is over 3 electron masses, so they would go only about an atomic spacing between collisions, and band transport doesn't describe them. No power factor of S2 is given for electrons. It would need the static permittivity and the elastic constants of this cell from DFT. The holes are so heavy that they may hop, and the Seebeck coefficient of a band then doesn't apply. The bands are taken as rigid, and as they are at 0 K. Whether the crystal can be doped so far, or survives these temperatures, isn't decided here.
